# Simulated properties of AlAg10B5Se6S8, polymorph F3

The nominal charges in AlAg10B5Se6S8 are Al +3, Ag +1, B +3, Se -2 and S -2. A structure search gave the polymorphs and their orderings their names. “The learned potential” is the interatomic potential of that search. Our DFT code, like VASP, is a plane-wave DFT code. These logs supplement a report on the compound, whose other calculations supply the inputs that aren't derived here.

F3-1, one ordering of polymorph F3, as relaxed in r²SCAN+rVV10 with no U, in fractional coordinates:
P1; a 7.253, b 8.205, c 10.940, α 68.2, β 82.0, γ 76.7
Al 0.404 0.244 0.532
Ag 0.510 0.898 0.326
Ag 0.388 0.733 0.608
Ag 0.386 0.327 0.846
Ag 0.585 0.192 0.092
Ag 0.981 0.114 0.829
Ag 0.903 0.087 0.468
Ag 0.564 0.501 0.155
Ag 0.843 0.432 0.508
Ag 0.338 0.875 0.857
Ag 0.762 0.870 0.777
B 0.117 0.051 0.141
B 0.197 0.679 0.352
B 0.004 0.452 0.001
B 0.769 0.573 0.783
B 0.957 0.733 0.141
Se 0.584 0.177 0.354
Se 0.369 0.012 0.034
Se 0.633 0.211 0.684
Se 0.538 0.549 0.907
Se 0.177 0.049 0.622
Se 0.739 0.639 0.273
S 0.970 0.689 0.977
S 0.999 0.423 0.843
S 0.257 0.532 0.518
S 0.747 0.700 0.612
S 0.191 0.598 0.222
S 0.056 0.284 0.155
S 0.145 0.915 0.329
S 0.917 0.992 0.080
Al has 4 Se/S at 2.32–2.41 Å; Ag has 3 or 4 Se/S at 2.56–2.96 Å; B has 3 or 4 Se/S at 1.76–2.07 Å.
By those neighbours, no two Al share an anion; the Ag polyhedra share corners and edges with one another and form a three-dimensional network; the B polyhedra share corners with one another and form chains. All the bonds between cations and anions together form a three-dimensional network.

A calculation below may use another cell or other axes, or relax the structure again.

## Charges and bonding of AlAg10B5Se6S8 in polymorph F3

Values are for ordering F3-1 (P1) alone. It stands for 85% of this polymorph's weight at 300 K, which includes any orderings that have no DFT of their own.

Bader's analysis divides space at the surfaces across which the electron density has no gradient, so that each nucleus has a basin. The basins were found in the density of all electrons, rebuilt from the projector-augmented waves, with the weights of Yu and Trinkle in critic2. The smooth valence density was then added up in them, since a grid can't resolve the cusps at the nuclei.

The cell has 30 atoms, and these vectors in Å, which fix the axes x, y and z and all fractional coordinates: a₁ = (7.2530, 0.0525, -0.0365); a₂ = (1.8256, 7.9993, 0.0464); a₃ = (0.3884, 4.1031, 10.1670). The density is that of r²SCAN+rVV10 in VASP at 600 eV, on a 3×3×2 mesh of k-points, and is tabulated on a grid of 128×144×192 points.

```
       N       E                     dE             d eps       ncg     rms          rms(c)
DAV:   1    -0.387697614643E+03   -0.38770E+03   -0.83121E+00  5128   0.163E+01    0.379E+00
DAV:   2    -0.387500715015E+03    0.19690E+00   -0.89428E-01  5296   0.931E+00    0.243E+00
DAV:   3    -0.387512917102E+03   -0.12202E-01   -0.25672E-01  5832   0.194E+00    0.135E+00
DAV:   4    -0.387513639217E+03   -0.72211E-03   -0.62012E-02  5232   0.246E+00    0.616E-01
DAV:   5    -0.387511856371E+03    0.17828E-02   -0.17306E-02  5192   0.129E+00    0.103E-01
DAV:   6    -0.387511872806E+03   -0.16435E-04   -0.15831E-03  5720   0.292E-01    0.752E-02
DAV:   7    -0.387511879419E+03   -0.66131E-05   -0.16876E-04  4984   0.568E-02    0.356E-02
DAV:   8    -0.387511878448E+03    0.97114E-06   -0.14497E-05  2688   0.424E-02
   1 F= -.38751188E+03 E0= -.38751188E+03  d E =-.893835E-23
```

This is critic2's table, with the atoms in order of atomic number. Volumes are in bohr³, each of 0.14818 Å³. The last column has the valence electrons in each basin, and the columns cp, ncp and mult, which label the sites, aren't used. Nor are Pop and Lap, the sums of the whole density and its Laplacian, which the cusps spoil.

```
* Integrated atomic properties
# Integrable properties 1 to 4
# Id   cp   ncp   Name  Z   mult     Volume            Pop             Lap          electrons
  1    1    1      B    5   --   2.90216860E+01  3.55971931E+00 -6.51527555E-02  1.55741872E+00
  2    2    2      B    5   --   2.75122822E+01  3.23816011E+00  2.08540325E-02  1.24039419E+00
  3    3    3      B    5   --   2.78786058E+01  3.26683381E+00 -6.14483647E-02  1.26978215E+00
  4    4    4      B    5   --   3.33893587E+01  3.61088720E+00  7.49782549E-01  1.61327818E+00
  5    5    5      B    5   --   3.13561178E+01  3.59958728E+00  2.14502594E-02  1.60032810E+00
  6    6    6      Al   13  --   4.36718315E+01  1.07272822E+01 -9.86511675E-02  8.23222842E-01
  7    7    7      S    16  --   1.58983047E+02  1.70957151E+01  4.45885257E-01  7.10245684E+00
  8    8    8      S    16  --   1.59530324E+02  1.71597034E+01  1.03187900E+00  7.16085481E+00
  9    9    9      S    16  --   1.84533141E+02  1.71506983E+01 -8.23587161E-01  7.26414244E+00
  10   10   10     S    16  --   1.68966569E+02  1.67691306E+01 -4.50214953E-01  6.99683704E+00
  11   11   11     S    16  --   1.66510426E+02  1.69352343E+01 -4.13805539E-01  7.14964440E+00
  12   12   12     S    16  --   1.75419884E+02  1.71253841E+01  3.55023667E-01  7.15930250E+00
  13   13   13     S    16  --   1.52280797E+02  1.71345306E+01  1.19592794E+00  7.10309016E+00
  14   14   14     S    16  --   1.46369368E+02  1.68453001E+01 -1.04388847E-01  7.04560635E+00
  15   15   15     Se   34  --   1.96460214E+02  3.41738832E+01 -1.82932487E-01  6.93144655E+00
  16   16   16     Se   34  --   1.71352621E+02  3.35445438E+01 -1.20092255E-02  6.58905025E+00
  17   17   17     Se   34  --   1.80086919E+02  3.45802182E+01  2.78256380E-01  6.91648641E+00
  18   18   18     Se   34  --   1.62359006E+02  3.37100182E+01 -1.28469964E+00  6.59084902E+00
  19   19   19     Se   34  --   1.94881497E+02  3.36808564E+01 -4.14125856E-02  6.93477641E+00
  20   20   20     Se   34  --   1.74764499E+02  3.32434843E+01 -4.56686504E-02  6.55849376E+00
  21   21   21     Ag   47  --   1.35698911E+02  4.51222632E+01  3.36397459E+00  1.86670549E+01
  22   22   22     Ag   47  --   1.44447070E+02  4.57488520E+01 -6.78975248E-01  1.86045343E+01
  23   23   23     Ag   47  --   1.36342334E+02  4.51210669E+01 -2.50820165E-01  1.86745729E+01
  24   24   24     Ag   47  --   1.33225256E+02  4.85235415E+01  1.85921084E+00  1.86412372E+01
  25   25   25     Ag   47  --   1.30896389E+02  4.50683336E+01 -6.58839512E-01  1.86158897E+01
  26   26   26     Ag   47  --   1.40246224E+02  4.53727926E+01  1.14722170E-03  1.86061652E+01
  27   27   27     Ag   47  --   1.36174310E+02  4.53317393E+01 -5.05405850E+00  1.86404038E+01
  28   28   28     Ag   47  --   1.47451991E+02  4.53501045E+01  1.13945542E+00  1.86328841E+01
  29   29   29     Ag   47  --   1.36491268E+02  4.51147603E+01  3.44053451E-01  1.86776087E+01
  30   30   30     Ag   47  --   1.37456979E+02  4.55667790E+01 -5.80235790E-01  1.86321892E+01
------------------------------------------------------------------------------------------------
  Sum                            3.96375892E+03  8.23471403E+02 -2.32852626E-11  2.92000001E+02
```

critic2 took 6.6 s, reading the grids included, with 16 threads (AMD EPYC).

The basins hold 292.000 of the cell's 292 valence electrons, and fill 587.37 of its 587.37 Å³. An atom's charge is the valence count that the calculation gives it, less the electrons N in its basin. Its radius is that of a sphere of the basin's volume.

| Site | Atoms | Fractional position | Valence | N | Charge (e) | Volume (Å³) | Radius (Å) |
| --- | --- | --- | --- | --- | --- | --- | --- |
| Al | 1 | 0.596 0.224 0.532 | 3 | 0.823 | +2.177 | 6.47 | 1.16 |
| Ag1 | 1 | 0.490 0.776 0.326 | 19 | 18.667 | +0.333 | 20.11 | 1.69 |
| Ag2 | 1 | 0.612 0.659 0.608 | 19 | 18.605 | +0.395 | 21.40 | 1.72 |
| Ag3 | 1 | 0.614 0.828 0.846 | 19 | 18.675 | +0.325 | 20.20 | 1.69 |
| Ag4 | 1 | 0.415 0.716 0.092 | 19 | 18.641 | +0.359 | 19.74 | 1.68 |
| Ag5 | 1 | 0.019 0.058 0.829 | 19 | 18.616 | +0.384 | 19.40 | 1.67 |
| Ag6 | 1 | 0.097 0.445 0.468 | 19 | 18.606 | +0.394 | 20.78 | 1.71 |
| Ag7 | 1 | 0.436 0.344 0.155 | 19 | 18.640 | +0.360 | 20.18 | 1.69 |
| Ag8 | 1 | 0.157 0.060 0.508 | 19 | 18.633 | +0.367 | 21.85 | 1.73 |
| Ag9 | 1 | 0.662 0.268 0.857 | 19 | 18.678 | +0.322 | 20.23 | 1.69 |
| Ag10 | 1 | 0.238 0.353 0.777 | 19 | 18.632 | +0.368 | 20.37 | 1.69 |
| B1 | 1 | 0.883 0.808 0.141 | 3 | 1.557 | +1.443 | 4.30 | 1.01 |
| B2 | 1 | 0.803 0.968 0.352 | 3 | 1.240 | +1.760 | 4.08 | 0.99 |
| B3 | 1 | 0.996 0.547 0.001 | 3 | 1.270 | +1.730 | 4.13 | 1.00 |
| B4 | 1 | 0.231 0.645 0.783 | 3 | 1.613 | +1.387 | 4.95 | 1.06 |
| B5 | 1 | 0.043 0.125 0.141 | 3 | 1.600 | +1.400 | 4.65 | 1.04 |
| Se1 | 1 | 0.416 0.469 0.354 | 6 | 6.931 | -0.931 | 29.11 | 1.91 |
| Se2 | 1 | 0.631 0.954 0.034 | 6 | 6.589 | -0.589 | 25.39 | 1.82 |
| Se3 | 1 | 0.367 0.106 0.684 | 6 | 6.917 | -0.917 | 26.69 | 1.85 |
| Se4 | 1 | 0.462 0.544 0.907 | 6 | 6.591 | -0.591 | 24.06 | 1.79 |
| Se5 | 1 | 0.823 0.329 0.622 | 6 | 6.935 | -0.935 | 28.88 | 1.90 |
| Se6 | 1 | 0.261 0.087 0.273 | 6 | 6.559 | -0.559 | 25.90 | 1.84 |
| S1 | 1 | 0.030 0.334 0.977 | 6 | 7.103 | -1.103 | 23.56 | 1.78 |
| S2 | 1 | 0.001 0.734 0.843 | 6 | 7.161 | -1.161 | 23.64 | 1.78 |
| S3 | 1 | 0.743 0.949 0.518 | 6 | 7.264 | -1.264 | 27.34 | 1.87 |
| S4 | 1 | 0.253 0.688 0.612 | 6 | 6.997 | -0.997 | 25.04 | 1.81 |
| S5 | 1 | 0.809 0.180 0.222 | 6 | 7.150 | -1.150 | 24.67 | 1.81 |
| S6 | 1 | 0.944 0.561 0.155 | 6 | 7.159 | -1.159 | 25.99 | 1.84 |
| S7 | 1 | 0.855 0.757 0.329 | 6 | 7.103 | -1.103 | 22.57 | 1.75 |
| S8 | 1 | 0.083 0.928 0.080 | 6 | 7.046 | -1.046 | 21.69 | 1.73 |

For an error bar the charges were found again in r²SCAN with lighter settings: 500 eV, a 2×2×1 mesh, a grid of 100×120×160 points and no rVV10.

```
* Integrated atomic properties
# Integrable properties 1 to 4
# Id   cp   ncp   Name  Z   mult     Volume            Pop             Lap          electrons
  1    1    1      B    5   --   2.89995700E+01  3.55306482E+00  6.96384399E-03  1.55796033E+00
  2    2    2      B    5   --   2.81999051E+01  3.25206210E+00 -8.09056948E-02  1.25915379E+00
  3    3    3      B    5   --   2.85558490E+01  3.28129946E+00 -6.48240256E-02  1.28852520E+00
  4    4    4      B    5   --   3.32352524E+01  3.60919905E+00  1.11802512E+00  1.61077012E+00
  5    5    5      B    5   --   3.13659926E+01  3.59772531E+00  8.45587222E-02  1.60090762E+00
  6    6    6      Al   13  --   4.37965669E+01  1.07299014E+01  2.30742050E-01  8.25913114E-01
  7    7    7      S    16  --   1.59111896E+02  1.73399419E+01  7.48066562E-01  7.09884447E+00
  8    8    8      S    16  --   1.59138710E+02  1.78986953E+01 -5.28446678E+00  7.15206973E+00
  9    9    9      S    16  --   1.84396205E+02  1.73971503E+01 -5.30225715E-01  7.25966534E+00
  10   10   10     S    16  --   1.69136442E+02  1.67660582E+01 -1.67876932E+00  6.99524738E+00
  11   11   11     S    16  --   1.65969452E+02  1.69403971E+01 -5.68006521E-01  7.13930250E+00
  12   12   12     S    16  --   1.75284679E+02  1.69040209E+01  4.21510522E-01  7.15050415E+00
  13   13   13     S    16  --   1.52189957E+02  1.66295066E+01 -2.95908399E+00  7.09827814E+00
  14   14   14     S    16  --   1.46309432E+02  1.67527847E+01  3.11256952E-01  7.04601861E+00
  15   15   15     Se   34  --   1.96788839E+02  3.34606965E+01 -3.86811017E+00  6.93727136E+00
  16   16   16     Se   34  --   1.71801440E+02  3.33554442E+01  5.45393459E-01  6.60393031E+00
  17   17   17     Se   34  --   1.79941303E+02  3.34845648E+01  4.69609076E-01  6.92211229E+00
  18   18   18     Se   34  --   1.62789077E+02  3.34883459E+01 -5.82982397E-01  6.60599749E+00
  19   19   19     Se   34  --   1.94577437E+02  3.35101120E+01  4.78686103E-02  6.93701734E+00
  20   20   20     Se   34  --   1.74956722E+02  3.34372491E+01 -1.36760177E+00  6.57344414E+00
  21   21   21     Ag   47  --   1.35642546E+02  6.03960857E+01  5.50297862E-01  1.86617239E+01
  22   22   22     Ag   47  --   1.44572060E+02  4.51807809E+01  1.55324138E+00  1.86023815E+01
  23   23   23     Ag   47  --   1.36049978E+02  4.48355437E+01 -2.11291617E+00  1.86662440E+01
  24   24   24     Ag   47  --   1.33074441E+02  4.48974782E+01  9.29124279E+00  1.86353324E+01
  25   25   25     Ag   47  --   1.30989133E+02  4.52186213E+01  5.20396689E+00  1.86139233E+01
  26   26   26     Ag   47  --   1.40026394E+02  4.50680891E+01  1.69667148E+00  1.85991316E+01
  27   27   27     Ag   47  --   1.35858582E+02  4.50006027E+01 -2.92181168E+00  1.86316411E+01
  28   28   28     Ag   47  --   1.47374786E+02  4.51542597E+01 -4.41215777E-01  1.86255017E+01
  29   29   29     Ag   47  --   1.36186606E+02  4.59899716E+01  1.28890105E+00  1.86716666E+01
  30   30   30     Ag   47  --   1.37439673E+02  4.49845841E+01 -1.10739637E+00  1.86295195E+01
------------------------------------------------------------------------------------------------
  Sum                            3.96375892E+03  8.32114237E+02 -5.21271915E-12  2.91999999E+02
```

critic2 took 6.8 s, reading the grids included, with 16 threads (AMD EPYC).

Then they were found with those settings in the hybrid HSE06.

```
       N       E                     dE             d eps       ncg     rms          rms(c)
DAV:   1    -0.108042205177E+03   -0.10804E+03   -0.30586E+00  1964   0.122E+01    0.519E+00
DAV:   2    -0.108122693956E+03   -0.80489E-01   -0.67928E-01  1960   0.438E+00    0.511E+00
DAV:   3    -0.108113011744E+03    0.96822E-02   -0.33810E-02  2060   0.146E+00    0.449E+00
DAV:   4    -0.108108922725E+03    0.40890E-02   -0.17349E-02  1732   0.878E-01    0.346E+00
DAV:   5    -0.108108215440E+03    0.70728E-03   -0.14679E-03   840   0.356E-01    0.259E+00
DAV:   6    -0.108108208306E+03    0.71335E-05   -0.50142E-03  1212   0.194E-01    0.191E+00
DAV:   7    -0.108108225234E+03   -0.16928E-04   -0.40427E-04   736   0.130E-01    0.143E+00
DAV:   8    -0.108108204658E+03    0.20577E-04   -0.23769E-04   700   0.110E-01    0.106E+00
DAV:   9    -0.108108199522E+03    0.51355E-05   -0.19319E-04   688   0.112E-01    0.789E-01
DAV:  10    -0.108108208101E+03   -0.85785E-05   -0.14554E-04   688   0.764E-02    0.584E-01
DAV:  11    -0.108108218460E+03   -0.10359E-04   -0.10931E-04   676   0.856E-02    0.431E-01
DAV:  12    -0.108108229204E+03   -0.10744E-04   -0.75628E-05   676   0.567E-02    0.316E-01
DAV:  13    -0.108108238198E+03   -0.89942E-05   -0.56787E-05   676   0.604E-02    0.231E-01
DAV:  14    -0.108108245785E+03   -0.75871E-05   -0.39408E-05   676   0.424E-02
   1 F= -.10810825E+03 E0= -.10810825E+03  d E =-.532064E-45
```

```
* Integrated atomic properties
# Integrable properties 1 to 4
# Id   cp   ncp   Name  Z   mult     Volume            Pop             Lap          electrons
  1    1    1      B    5   --   2.90607860E+01  3.56155346E+00  1.12171495E-02  1.56660509E+00
  2    2    2      B    5   --   2.81967933E+01  3.25964529E+00 -7.75433433E-02  1.26687630E+00
  3    3    3      B    5   --   2.85852375E+01  3.28901247E+00 -6.05895242E-02  1.29637744E+00
  4    4    4      B    5   --   3.30355551E+01  3.60727310E+00  1.32247999E+00  1.60915866E+00
  5    5    5      B    5   --   3.13983070E+01  3.60453268E+00  7.57360954E-02  1.60788732E+00
  6    6    6      Al   13  --   4.46517736E+01  1.07532669E+01  1.96726110E-01  8.48967580E-01
  7    7    7      S    16  --   1.59272968E+02  1.73345280E+01  7.14996066E-01  7.09361656E+00
  8    8    8      S    16  --   1.59182616E+02  1.78885824E+01 -5.49058520E+00  7.14227522E+00
  9    9    9      S    16  --   1.84443343E+02  1.73880980E+01 -3.46194371E-01  7.25099512E+00
  10   10   10     S    16  --   1.69246134E+02  1.67560135E+01 -1.60378221E+00  6.98554340E+00
  11   11   11     S    16  --   1.65912380E+02  1.69310309E+01 -6.73456588E-01  7.13012185E+00
  12   12   12     S    16  --   1.75443493E+02  1.68954388E+01  4.23266749E-01  7.14217692E+00
  13   13   13     S    16  --   1.52079310E+02  1.66191080E+01 -1.14178511E+00  7.08809071E+00
  14   14   14     S    16  --   1.46135114E+02  1.67435150E+01  3.32450371E-01  7.03689946E+00
  15   15   15     Se   34  --   1.96843908E+02  3.34477210E+01 -5.57249597E+00  6.92442114E+00
  16   16   16     Se   34  --   1.72246610E+02  3.33511338E+01  3.62771574E-01  6.59946204E+00
  17   17   17     Se   34  --   1.80229606E+02  3.34741371E+01  3.77657371E-01  6.91169919E+00
  18   18   18     Se   34  --   1.63088253E+02  3.34744388E+01 -3.51793385E-01  6.59218536E+00
  19   19   19     Se   34  --   1.94908148E+02  3.34980889E+01  5.27737609E-02  6.92516194E+00
  20   20   20     Se   34  --   1.75328930E+02  3.34349892E+01 -1.47090763E+00  6.57095988E+00
  21   21   21     Ag   47  --   1.35483403E+02  6.04060778E+01  6.85094885E-01  1.86714039E+01
  22   22   22     Ag   47  --   1.44024840E+02  4.51815615E+01  1.20819638E+00  1.86030709E+01
  23   23   23     Ag   47  --   1.35992831E+02  4.48486387E+01 -2.08944214E+00  1.86789254E+01
  24   24   24     Ag   47  --   1.32796548E+02  4.49039122E+01  8.94155051E+00  1.86414939E+01
  25   25   25     Ag   47  --   1.30871605E+02  4.52277098E+01  5.59269867E+00  1.86226555E+01
  26   26   26     Ag   47  --   1.39708057E+02  4.50745769E+01  1.75389537E+00  1.86053900E+01
  27   27   27     Ag   47  --   1.35753490E+02  4.50151493E+01 -2.73587209E+00  1.86457121E+01
  28   28   28     Ag   47  --   1.46768289E+02  4.51560751E+01 -4.12065406E-01  1.86271208E+01
  29   29   29     Ag   47  --   1.35866563E+02  4.59946130E+01  1.36301201E+00  1.86761847E+01
  30   30   30     Ag   47  --   1.37204034E+02  4.49938749E+01 -1.38801008E+00  1.86385607E+01
------------------------------------------------------------------------------------------------
  Sum                            3.96375892E+03  8.32114296E+02  1.94033678E-11  2.91999999E+02
```

The error bar is the root of the sum of the squares of the two changes in each element's mean. It covers the settings and the choice between these two functionals, and not the choice of how to divide space.

| Element | First run (e) | Lighter settings (e) | HSE06 (e) | ± |
| --- | --- | --- | --- | --- |
| Al | +2.177 | +2.174 | +2.151 | 0.023 |
| Ag | +0.361 | +0.366 | +0.359 | 0.009 |
| B | +1.544 | +1.537 | +1.531 | 0.009 |
| Se | -0.754 | -0.763 | -0.754 | 0.013 |
| S | -1.123 | -1.117 | -1.109 | 0.010 |

Hirshfeld's rule divides space otherwise. It shares the density at each point among the atoms in proportion to their free, neutral densities, and usually gives smaller charges. Here it was applied to the smooth valence density of the first run.

```
* Integrated atomic properties
# Integrable properties 1 to 4
# Id   cp   ncp   Name  Z   mult     Volume            Pop             Lap          electrons
  1    1    1      B    5   --   6.67293343E+01  5.01837497E+00  1.21920801E+00  2.99762878E+00
  2    2    2      B    5   --   7.70720052E+01  4.97285224E+00  1.13023986E+00  2.96644261E+00
  3    3    3      B    5   --   7.60948729E+01  4.97485357E+00  1.12147945E+00  2.96942288E+00
  4    4    4      B    5   --   7.20975765E+01  5.02580285E+00  1.31755491E+00  3.00923939E+00
  5    5    5      B    5   --   6.98715995E+01  4.99996221E+00  1.19953426E+00  2.98290603E+00
  6    6    6      Al   13  --   1.46509726E+02  1.27161477E+01  2.27910596E+00  2.79917445E+00
  7    7    7      S    16  --   1.25854146E+02  1.60514316E+01 -6.43210010E-01  6.06437034E+00
  8    8    8      S    16  --   1.26384000E+02  1.60516659E+01 -6.20627788E-01  6.05963969E+00
  9    9    9      S    16  --   1.37267822E+02  1.60165002E+01 -8.40659170E-01  6.13179338E+00
  10   10   10     S    16  --   1.38906341E+02  1.59250013E+01 -3.33660993E-01  6.15881760E+00
  11   11   11     S    16  --   1.32616275E+02  1.58600073E+01 -7.28306528E-01  6.07988546E+00
  12   12   12     S    16  --   1.39653371E+02  1.60239608E+01 -7.51976836E-01  6.06312806E+00
  13   13   13     S    16  --   1.22244365E+02  1.60771672E+01 -5.43823680E-01  6.05249157E+00
  14   14   14     S    16  --   1.19059307E+02  1.58673192E+01 -5.17788069E-01  6.07392270E+00
  15   15   15     Se   34  --   1.57307975E+02  3.34584770E+01 -2.03214385E-01  6.24061264E+00
  16   16   16     Se   34  --   1.52687317E+02  3.31235820E+01 -8.87565880E-02  6.19810912E+00
  17   17   17     Se   34  --   1.47682821E+02  3.38853593E+01 -1.90487298E-01  6.24675709E+00
  18   18   18     Se   34  --   1.44099914E+02  3.32374652E+01 -8.27178216E-03  6.15350652E+00
  19   19   19     Se   34  --   1.55129029E+02  3.29572573E+01 -2.36201037E-01  6.23520989E+00
  20   20   20     Se   34  --   1.55712206E+02  3.28454696E+01 -3.22514407E-02  6.19102663E+00
  21   21   21     Ag   47  --   1.46762188E+02  4.53176645E+01 -2.98543991E-01  1.88480827E+01
  22   22   22     Ag   47  --   1.57543336E+02  4.59819758E+01 -1.61256269E-01  1.88295314E+01
  23   23   23     Ag   47  --   1.46575353E+02  4.53059324E+01 -3.59589787E-01  1.88431355E+01
  24   24   24     Ag   47  --   1.44847079E+02  4.87344468E+01 -1.69587615E-01  1.88398911E+01
  25   25   25     Ag   47  --   1.43396282E+02  4.53000361E+01 -2.13848522E-01  1.88373770E+01
  26   26   26     Ag   47  --   1.57248680E+02  4.56050121E+01 -1.77508279E-01  1.88251870E+01
  27   27   27     Ag   47  --   1.49978569E+02  4.55486901E+01 -2.89154047E-01  1.88411092E+01
  28   28   28     Ag   47  --   1.59450434E+02  4.55508560E+01 -1.93763194E-01  1.88211700E+01
  29   29   29     Ag   47  --   1.47935158E+02  4.53007654E+01 -2.41318348E-01  1.88483384E+01
  30   30   30     Ag   47  --   1.47041841E+02  4.57373667E+01 -4.23316786E-01  1.87920939E+01
------------------------------------------------------------------------------------------------
  Sum                            3.96375892E+03  8.23471403E+02 -4.66847117E-11  2.92000001E+02
```

critic2 took 12.2 s, reading the grids included, with 16 threads (AMD EPYC).

| Element | Valence | Mean N | Hirshfeld charge (e) | Bader charge (e) |
| --- | --- | --- | --- | --- |
| Al | 3 | 2.799 | +0.201 | +2.177 |
| Ag | 19 | 18.833 | +0.167 | +0.361 |
| B | 3 | 2.985 | +0.015 | +1.544 |
| Se | 6 | 6.211 | -0.211 | -0.754 |
| S | 6 | 6.085 | -0.086 | -1.123 |

The nominal charges are oxidation states that were assumed with the composition, and not calculated, so they need not be this structure's. Against them the mean Bader charges are Al +2.18 for +3 (73%), Ag +0.36 for +1 (36%), B +1.54 for +3 (51%), Se -0.75 for -2 (38%) and S -1.12 for -2 (56%).

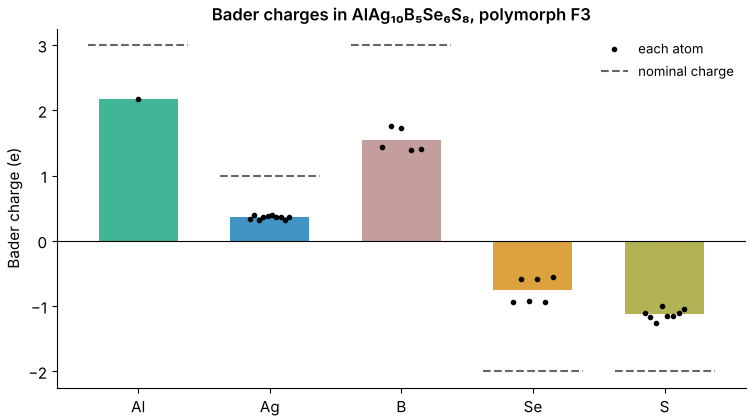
The Bader charge of each atom (dots) and each element's mean (bars), with the assumed nominal charges (dashed).

Neighbours are pairs with no third atom in the sphere that they span, and within 1.2 times either atom's nearest distance, with each distance scaled by the two covalent radii. A contact with under a fifth of the density of the densest one between the same elements is left out, as is one whose line dips twice. Along each pair's straight line the density of all electrons was interpolated, and its least value found. That lies close to the bond critical point of an unbent bond. It is low where closed shells touch, and higher where electrons are shared. Its place divides the distance into two radii.

| Pair | Distance (Å) | In the cell | Least density (e/Å³) | First radius (Å) | Second radius (Å) |
| --- | --- | --- | --- | --- | --- |
| B3–S6 | 1.764 | 1 | 1.129 | 0.53 | 1.23 |
| B4–S4 | 1.777 | 1 | 1.103 | 0.53 | 1.24 |
| B2–S5 | 1.791 | 1 | 1.088 | 0.54 | 1.25 |
| B2–S7 | 1.806 | 1 | 1.039 | 0.54 | 1.26 |
| B2–S3 | 1.813 | 1 | 1.023 | 0.54 | 1.27 |
| B3–S1 | 1.823 | 1 | 1.017 | 0.55 | 1.28 |
| B3–S2 | 1.844 | 1 | 0.979 | 0.55 | 1.29 |
| B4–S2 | 1.865 | 1 | 0.922 | 0.56 | 1.31 |
| B1–S8 | 1.905 | 1 | 0.867 | 0.57 | 1.33 |
| B1–S6 | 1.916 | 1 | 0.859 | 0.57 | 1.34 |
| B5–S5 | 1.926 | 1 | 0.836 | 0.58 | 1.35 |
| B5–S8 | 1.937 | 1 | 0.826 | 0.58 | 1.36 |
| B5–S1 | 1.945 | 1 | 0.798 | 0.58 | 1.36 |
| B1–S7 | 1.952 | 1 | 0.799 | 0.59 | 1.37 |
| B4–Se4 | 2.006 | 1 | 0.833 | 0.74 | 1.26 |
| B1–Se2 | 2.058 | 1 | 0.771 | 0.78 | 1.28 |
| B5–Se6 | 2.073 | 1 | 0.756 | 0.81 | 1.26 |
| Al–Se1 | 2.364 | 1 | 0.413 | 0.85 | 1.51 |
| Al–Se5 | 2.409 | 1 | 0.383 | 0.87 | 1.54 |
| Al–Se3 | 2.410 | 1 | 0.377 | 0.87 | 1.54 |
| Al–S3 | 2.322 | 1 | 0.385 | 0.86 | 1.46 |
| Ag1–Se6 | 2.575 | 1 | 0.417 | 1.24 | 1.34 |
| Ag10–Se3 | 2.583 | 1 | 0.406 | 1.24 | 1.34 |
| Ag8–Se6 | 2.595 | 1 | 0.399 | 1.25 | 1.35 |
| Ag1–Se1 | 2.598 | 1 | 0.390 | 1.25 | 1.35 |
| Ag7–Se6 | 2.599 | 1 | 0.394 | 1.25 | 1.35 |
| Ag6–Se1 | 2.603 | 1 | 0.391 | 1.25 | 1.35 |
| Ag3–Se3 | 2.618 | 1 | 0.376 | 1.26 | 1.36 |
| Ag7–Se4 | 2.624 | 1 | 0.370 | 1.26 | 1.36 |
| Ag9–Se4 | 2.629 | 1 | 0.368 | 1.26 | 1.37 |
| Ag9–Se2 | 2.629 | 1 | 0.368 | 1.26 | 1.37 |
| Ag3–Se4 | 2.651 | 1 | 0.351 | 1.27 | 1.38 |
| Ag3–Se2 | 2.654 | 1 | 0.360 | 1.27 | 1.38 |
| Ag4–Se2 | 2.661 | 1 | 0.348 | 1.28 | 1.38 |
| Ag5–Se5 | 2.661 | 1 | 0.351 | 1.28 | 1.38 |
| Ag6–Se5 | 2.675 | 1 | 0.333 | 1.28 | 1.39 |
| Ag8–Se3 | 2.683 | 1 | 0.333 | 1.29 | 1.40 |
| Ag9–Se5 | 2.714 | 1 | 0.309 | 1.30 | 1.41 |
| Ag7–Se1 | 2.722 | 1 | 0.308 | 1.31 | 1.42 |
| Ag2–Se5 | 2.739 | 1 | 0.299 | 1.31 | 1.42 |
| Ag4–Se1 | 2.816 | 1 | 0.251 | 1.35 | 1.46 |
| Ag4–Se4 | 2.849 | 1 | 0.244 | 1.37 | 1.48 |
| Ag5–Se3 | 2.960 | 1 | 0.185 | 1.42 | 1.54 |
| Ag10–B4 | 2.406 | 1 | 0.339 | 1.35 | 1.06 |
| Ag2–S4 | 2.559 | 1 | 0.389 | 1.23 | 1.33 |
| Ag5–S8 | 2.565 | 1 | 0.387 | 1.23 | 1.33 |
| Ag10–S1 | 2.598 | 1 | 0.352 | 1.25 | 1.35 |
| Ag2–S3 | 2.599 | 1 | 0.351 | 1.25 | 1.35 |
| Ag4–S8 | 2.599 | 1 | 0.350 | 1.25 | 1.35 |
| Ag1–S7 | 2.614 | 1 | 0.341 | 1.28 | 1.33 |
| Ag5–S2 | 2.630 | 1 | 0.329 | 1.29 | 1.34 |
| Ag6–S7 | 2.668 | 1 | 0.302 | 1.31 | 1.36 |
| Ag10–S4 | 2.685 | 1 | 0.307 | 1.32 | 1.37 |
| Ag7–S5 | 2.721 | 1 | 0.266 | 1.33 | 1.39 |
| Ag3–S2 | 2.739 | 1 | 0.248 | 1.34 | 1.40 |
| Ag8–S4 | 2.747 | 1 | 0.255 | 1.35 | 1.40 |
| Ag4–Ag7 | 2.833 | 1 | 0.215 | 1.42 | 1.42 |
| Ag5–Ag9 | 2.844 | 1 | 0.213 | 1.42 | 1.42 |
| Ag1–Ag4 | 2.875 | 1 | 0.198 | 1.44 | 1.44 |
| Ag6–Ag8 | 2.949 | 1 | 0.175 | 1.47 | 1.47 |
| Ag3–Ag4 | 2.955 | 1 | 0.176 | 1.48 | 1.48 |
| Ag1–Ag2 | 2.979 | 1 | 0.162 | 1.49 | 1.49 |
| Ag10–Ag5 | 3.064 | 1 | 0.142 | 1.53 | 1.53 |
| Ag10–Ag9 | 3.077 | 1 | 0.136 | 1.54 | 1.54 |
| Ag2–Ag9 | 3.287 | 1 | 0.103 | 1.64 | 1.64 |
| Ag10–Ag6 | 3.328 | 1 | 0.088 | 1.66 | 1.66 |
| Ag2–Ag3 | 3.380 | 1 | 0.080 | 1.69 | 1.69 |

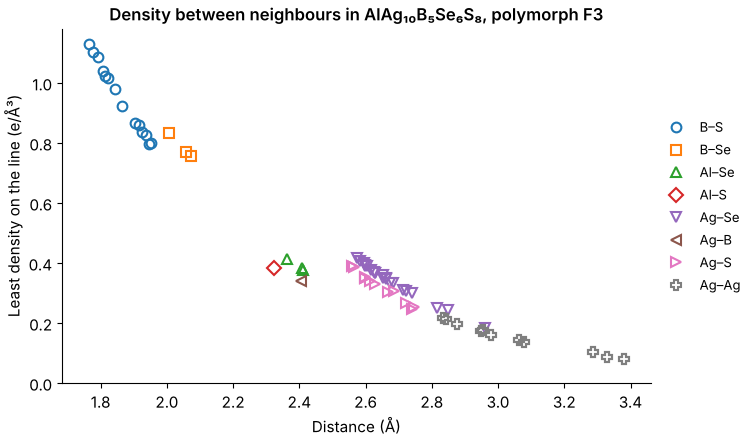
The least electron density on the straight line between each pair of neighbours, against their distance.

This is the density in e/Å³ along the densest contact of each pair of elements, against the share of the way from the first atom to the second.

| Share | B–S, 1.76 Å | B–Se, 2.01 Å | Al–Se, 2.36 Å | Al–S, 2.32 Å | Ag–Se, 2.58 Å | Ag–B, 2.41 Å | Ag–S, 2.56 Å | Ag–Ag, 2.83 Å |
| --- | --- | --- | --- | --- | --- | --- | --- | --- |
| 0.15 | 4.75 | 2.8 | 11.1 | 11.8 | 17.9 | 19.3 | 18 | 15.4 |
| 0.20 | 1.76 | 1.13 | 3.27 | 3.56 | 10.4 | 12.1 | 10.6 | 7.74 |
| 0.25 | 1.2 | 0.878 | 1.07 | 1.15 | 4.81 | 6.19 | 4.96 | 3.22 |
| 0.30 | 1.13 | 0.841 | 0.518 | 0.52 | 2.12 | 2.93 | 2.19 | 1.36 |
| 0.35 | 1.15 | 0.833 | 0.415 | 0.389 | 1.01 | 1.44 | 1.04 | 0.637 |
| 0.40 | 1.19 | 0.836 | 0.432 | 0.401 | 0.581 | 0.781 | 0.576 | 0.35 |
| 0.45 | 1.24 | 0.862 | 0.487 | 0.461 | 0.434 | 0.494 | 0.413 | 0.242 |
| 0.50 | 1.31 | 0.921 | 0.568 | 0.554 | 0.423 | 0.376 | 0.393 | 0.215 |
| 0.55 | 1.39 | 1.02 | 0.678 | 0.684 | 0.488 | 0.34 | 0.457 | 0.25 |
| 0.60 | 1.49 | 1.18 | 0.829 | 0.856 | 0.622 | 0.349 | 0.593 | 0.365 |
| 0.65 | 1.59 | 1.5 | 1.04 | 1.06 | 0.829 | 0.388 | 0.799 | 0.657 |
| 0.70 | 1.83 | 2.39 | 1.42 | 1.28 | 1.15 | 0.449 | 1.06 | 1.38 |
| 0.75 | 2.98 | 5.49 | 2.56 | 1.52 | 1.88 | 0.517 | 1.33 | 3.23 |
| 0.80 | 8.17 | 16.4 | 7.39 | 2.4 | 4.83 | 0.626 | 1.79 | 7.7 |
| 0.85 | 27.9 | 49.9 | 27.9 | 8.59 | 19.5 | 1.25 | 5.33 | 15.3 |

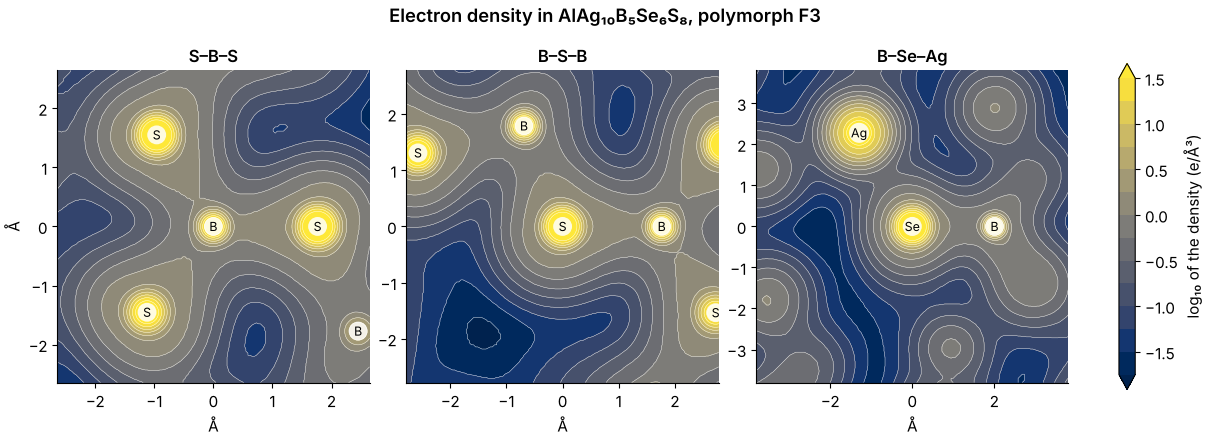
The density of all electrons in planes through S–B–S, B–S–B and B–Se–Ag, with contours a quarter of a decade apart. Atoms within 0.35 Å of a plane are labelled.

The electron localisation function, ELF, is near 1 where electrons pair, 0.5 in a uniform gas, and near 0 between closed shells. It was found from the smooth valence orbitals on a grid of 48×50×70 points, so it is only qualitative near a nucleus, and means nothing inside the cores. These are its values along the same lines.

| Share | B–S | B–Se | Al–Se | Al–S | Ag–Se | Ag–B | Ag–S | Ag–Ag |
| --- | --- | --- | --- | --- | --- | --- | --- | --- |
| 0.25 | 0.71 | 0.70 | 0.66 | 0.55 | 0.58 | 0.59 | 0.58 | 0.54 |
| 0.30 | 0.85 | 0.83 | 0.81 | 0.75 | 0.44 | 0.51 | 0.46 | 0.40 |
| 0.35 | 0.90 | 0.89 | 0.87 | 0.84 | 0.28 | 0.39 | 0.29 | 0.26 |
| 0.40 | 0.91 | 0.90 | 0.89 | 0.88 | 0.17 | 0.28 | 0.17 | 0.17 |
| 0.45 | 0.92 | 0.91 | 0.90 | 0.90 | 0.19 | 0.22 | 0.15 | 0.13 |
| 0.50 | 0.91 | 0.90 | 0.90 | 0.91 | 0.36 | 0.24 | 0.29 | 0.12 |
| 0.55 | 0.90 | 0.89 | 0.90 | 0.92 | 0.63 | 0.33 | 0.56 | 0.15 |
| 0.60 | 0.87 | 0.87 | 0.89 | 0.92 | 0.82 | 0.45 | 0.80 | 0.20 |
| 0.65 | 0.82 | 0.83 | 0.87 | 0.91 | 0.89 | 0.54 | 0.89 | 0.28 |
| 0.70 | 0.73 | 0.78 | 0.84 | 0.89 | 0.89 | 0.54 | 0.90 | 0.41 |
| 0.75 | 0.55 | 0.70 | 0.79 | 0.83 | 0.87 | 0.43 | 0.88 | 0.54 |

| Pair | Mean ELF where the density is least |
| --- | --- |
| B–S | 0.81 |
| B–Se | 0.90 |
| Al–Se | 0.87 |
| Al–S | 0.86 |
| Ag–Se | 0.23 |
| Ag–B | 0.35 |
| Ag–S | 0.18 |
| Ag–Ag | 0.10 |

Only the outer shell of Al and B counts in this ELF, which raises it beside those elements even where a bond is ionic. A high value there doesn't show covalent bonding.

Its maxima above 0.6 that lie over 0.45 Å from every nucleus mark bonding pairs, lone pairs, or the closed outer shell of an anion or a cation. One this close to a heavy atom can lie inside its core. In a void with almost no density the function is unreliable. Those over 0.5 Å beyond the nearest atom's covalent radius aren't listed. This is the highest beside each site.

| Nearest site | ELF | Fractional position | Distance (Å) | Next nearest | Its distance (Å) |
| --- | --- | --- | --- | --- | --- |
| S5 | 0.95 | 0.812 0.260 0.257 | 0.88 | B2 | 2.24 |
| S6 | 0.94 | 0.938 0.480 0.229 | 0.83 | B3 | 2.39 |
| S1 | 0.94 | 0.938 0.340 0.929 | 0.85 | B3 | 2.25 |
| S2 | 0.93 | 0.917 0.760 0.786 | 0.82 | B4 | 2.26 |
| S4 | 0.93 | 0.167 0.720 0.557 | 0.81 | B4 | 2.35 |
| S8 | 0.93 | 0.188 0.860 0.114 | 0.83 | Ag4 | 1.86 |
| B3 | 0.93 | 0.000 0.640 0.929 | 0.88 | S2 | 0.97 |
| S7 | 0.93 | 0.938 0.680 0.371 | 0.77 | Ag6 | 1.92 |
| B2 | 0.92 | 0.812 0.060 0.300 | 0.77 | S5 | 1.02 |
| B1 | 0.92 | 0.979 0.860 0.114 | 0.89 | S8 | 1.02 |
| Se2 | 0.92 | 0.562 0.020 0.071 | 0.86 | B1 | 2.51 |
| S3 | 0.92 | 0.688 0.060 0.529 | 0.95 | Al | 1.37 |
| B4 | 0.92 | 0.125 0.680 0.814 | 0.87 | S2 | 1.00 |
| B5 | 0.91 | 0.146 0.100 0.200 | 0.94 | Se6 | 1.14 |
| Al | 0.90 | 0.708 0.280 0.571 | 1.18 | Se5 | 1.23 |
| Se6 | 0.90 | 0.292 0.180 0.243 | 0.79 | Ag7 | 1.85 |
| Se4 | 0.90 | 0.562 0.520 0.871 | 0.83 | Ag9 | 2.09 |
| Se3 | 0.90 | 0.479 0.160 0.614 | 1.15 | Al | 1.27 |
| Se1 | 0.89 | 0.312 0.480 0.371 | 0.76 | Ag6 | 1.87 |
| Se5 | 0.89 | 0.792 0.440 0.600 | 0.83 | Ag2 | 1.99 |
| Ag10 | 0.63 | 0.208 0.420 0.743 | 0.53 | B4 | 2.09 |
| Ag7 | 0.63 | 0.438 0.380 0.186 | 0.53 | Se1 | 2.21 |
| Ag6 | 0.63 | 0.042 0.500 0.443 | 0.52 | S7 | 2.16 |
| Ag4 | 0.62 | 0.354 0.760 0.100 | 0.53 | S8 | 2.09 |
| Ag2 | 0.62 | 0.542 0.660 0.600 | 0.52 | S4 | 2.06 |
| Ag1 | 0.62 | 0.562 0.760 0.343 | 0.53 | S7 | 2.12 |
| Ag5 | 0.62 | 0.958 0.100 0.800 | 0.52 | Se5 | 2.20 |
| Ag8 | 0.62 | 0.146 0.100 0.457 | 0.52 | Se6 | 2.18 |
| Ag3 | 0.62 | 0.583 0.780 0.843 | 0.50 | Se4 | 2.17 |
| Ag9 | 0.62 | 0.667 0.200 0.886 | 0.52 | Se2 | 2.13 |

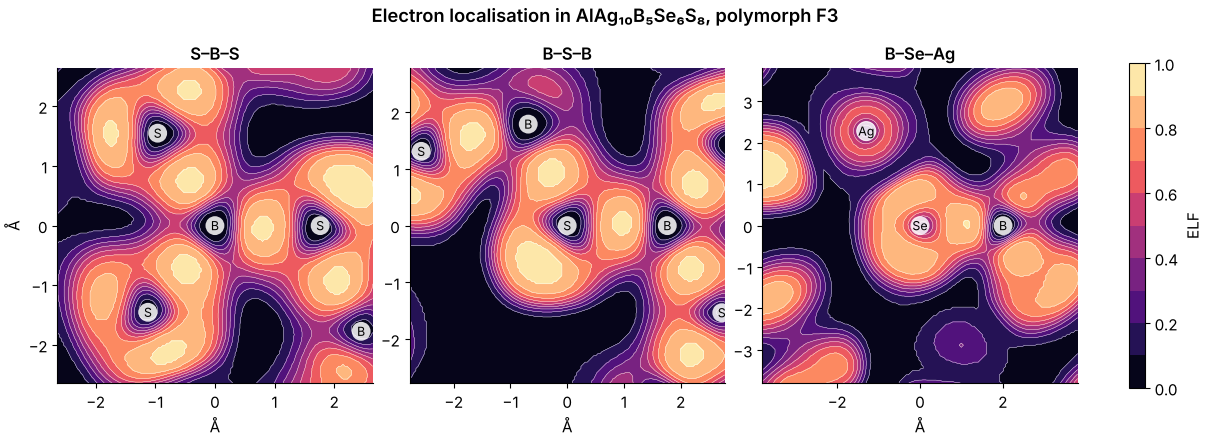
The electron localisation function of the valence electrons in planes through S–B–S, B–S–B and B–Se–Ag. Atoms within 0.35 Å of a plane are labelled, and values inside their cores mean nothing. Any specks or ragged edges where the density is low are numerical noise.

VASP averages an electron's electrostatic energy in the smooth density over a small sphere round each nucleus. Between atoms of one element, a lower energy tends to bind the core electrons more tightly. It isn't a core level, which also feels exchange and correlation, and the true shape of the atom's own shells inside its sphere. So calculated core levels can split by more or less. These are VASP's values in eV, with the atoms in order of atomic number.

```
 average (electrostatic) potential at core
       1 -30.2899       2 -30.4398       3 -30.5984       4 -30.5855       5 -30.4407
       6 -79.3953       7-140.8449       8-141.0246       9-140.5087      10-140.3226
      11-140.2710      12-140.3759      13-140.7633      14-140.6135      15 -57.7968
      16 -57.7033      17 -58.0258      18 -58.5256      19 -58.1572      20 -57.6479
      21 -94.5035      22 -94.6421      23 -94.7161      24 -94.6564      25 -94.8271
      26 -94.5125      27 -94.4368      28 -94.4916      29 -94.7340      30 -95.3204
```

| Site | Energy at the core (eV) | Below the element's mean (eV) | Madelung potential of the Bader charges (V) | Of the nominal charges (V) |
| --- | --- | --- | --- | --- |
| Al | -79.395 | 0.00 | -16.79 | -26.82 |
| Ag1 | -94.504 | -0.18 | -3.77 | -10.86 |
| Ag2 | -94.642 | -0.04 | -4.61 | -9.76 |
| Ag3 | -94.716 | +0.03 | -3.20 | -9.24 |
| Ag4 | -94.656 | -0.03 | -3.76 | -9.61 |
| Ag5 | -94.827 | +0.14 | -4.70 | -9.27 |
| Ag6 | -94.513 | -0.17 | -5.38 | -12.29 |
| Ag7 | -94.437 | -0.25 | -3.40 | -10.64 |
| Ag8 | -94.492 | -0.19 | -3.74 | -10.46 |
| Ag9 | -94.734 | +0.05 | -2.80 | -8.68 |
| Ag10 | -95.320 | +0.64 | -2.79 | -6.37 |
| B1 | -30.290 | -0.18 | -15.44 | -31.13 |
| B2 | -30.440 | -0.03 | -18.09 | -30.89 |
| B3 | -30.598 | +0.13 | -17.52 | -28.86 |
| B4 | -30.585 | +0.11 | -13.65 | -28.06 |
| B5 | -30.441 | -0.03 | -14.76 | -31.14 |
| Se1 | -57.797 | -0.18 | +8.61 | +16.11 |
| Se2 | -57.703 | -0.27 | +6.48 | +19.14 |
| Se3 | -58.026 | +0.05 | +8.93 | +17.80 |
| Se4 | -58.526 | +0.55 | +7.53 | +21.97 |
| Se5 | -58.157 | +0.18 | +8.69 | +17.35 |
| Se6 | -57.648 | -0.33 | +6.20 | +17.91 |
| S1 | -140.845 | +0.25 | +13.37 | +26.18 |
| S2 | -141.025 | +0.43 | +14.13 | +27.55 |
| S3 | -140.509 | -0.08 | +14.50 | +22.70 |
| S4 | -140.323 | -0.27 | +9.75 | +21.35 |
| S5 | -140.271 | -0.32 | +14.17 | +25.01 |
| S6 | -140.376 | -0.21 | +13.30 | +24.35 |
| S7 | -140.763 | +0.17 | +12.71 | +24.07 |
| S8 | -140.613 | +0.02 | +11.84 | +24.83 |

The Madelung potentials are Ewald sums over point charges at the other nuclei. A higher one binds electrons more tightly, but it leaves out the atom's own charge and the shapes of its neighbours, so it need not follow small shifts. Their energy, E = ½ Σ qV, is -5.46 eV per atom with the Bader charges and -20.68 with the nominal ones.

## Local structure and the atoms' vibrations of polymorph F3

The phonons here are calculated in the learned interatomic potential that was used for the structure search.

Total scattering and X-ray absorption fine structure see distances between atoms, blurred by vibration. Neighbours tend to move together, so the blur is less than their separate motions would give. For two atoms joined by the unit vector d, the mean square relative displacement is σ² = d·U₁·d + d·U₂·d − 2⟨(d·u₁)(d·u₂)⟩, where U is an atom's own mean square displacement and the last term is summed over all the phonons with their phases.

Polymorph F3 is an ensemble of orderings, and the values are those of ordering F3-1 (P1, 30 atoms) alone. It stands for 85% of the weight at 300 K, which is its own and that of any other orderings that weren't calculated and are assigned to it. It is periodic, so disorder among the sites isn't included.

### Polymorph F3

The phonons are the learned potential's, from a supercell of 1950 atoms and a mesh of 10×8×6 wave vectors. Distances are those of its static structure, with no thermal expansion.

#### Near contacts

Each row is a set of contacts that symmetry makes equal, in the first shell of its two elements. Two elements are listed if their shortest distance is within 1.25 times the larger of their nearest-neighbour distances. A shell ends at the widest gap in their distances that begins within 1.35 times the shortest. σ² is in Å². The last column is the share of the two atoms' separate motion at 300 K that their moving together removes.

| Pair | Length (Å) | In the primitive cell | σ² at 20 K | σ² at 100 K | σ² at 200 K | σ² at 300 K | σ² at 450 K | σ² at 600 K | Correlation |
| --- | --- | --- | --- | --- | --- | --- | --- | --- | --- |
| B–S | 1.762 | 1 | 0.0023 | 0.0023 | 0.0024 | 0.0025 | 0.0027 | 0.0031 | 87% |
| B–S | 1.777 | 1 | 0.0025 | 0.0025 | 0.0026 | 0.0027 | 0.0031 | 0.0036 | 88% |
| B–S | 1.792 | 1 | 0.0024 | 0.0024 | 0.0025 | 0.0026 | 0.0030 | 0.0034 | 90% |
| B–S | 1.807 | 1 | 0.0025 | 0.0026 | 0.0026 | 0.0028 | 0.0031 | 0.0036 | 85% |
| B–S | 1.812 | 1 | 0.0026 | 0.0026 | 0.0027 | 0.0029 | 0.0033 | 0.0039 | 85% |
| B–S | 1.824 | 1 | 0.0026 | 0.0027 | 0.0027 | 0.0029 | 0.0034 | 0.0039 | 81% |
| B–S | 1.845 | 1 | 0.0027 | 0.0027 | 0.0028 | 0.0030 | 0.0034 | 0.0040 | 86% |
| B–S | 1.861 | 1 | 0.0029 | 0.0029 | 0.0030 | 0.0033 | 0.0039 | 0.0046 | 88% |
| B–S | 1.902 | 1 | 0.0031 | 0.0031 | 0.0032 | 0.0035 | 0.0041 | 0.0049 | 84% |
| B–S | 1.919 | 1 | 0.0031 | 0.0032 | 0.0033 | 0.0036 | 0.0043 | 0.0051 | 80% |
| B–S | 1.925 | 1 | 0.0033 | 0.0033 | 0.0035 | 0.0038 | 0.0046 | 0.0055 | 81% |
| B–S | 1.934 | 1 | 0.0033 | 0.0034 | 0.0035 | 0.0039 | 0.0047 | 0.0056 | 77% |
| B–S | 1.941 | 1 | 0.0034 | 0.0034 | 0.0036 | 0.0040 | 0.0049 | 0.0059 | 81% |
| B–S | 1.949 | 1 | 0.0034 | 0.0035 | 0.0037 | 0.0041 | 0.0049 | 0.0060 | 79% |
| B–Se | 1.999 | 1 | 0.0028 | 0.0029 | 0.0031 | 0.0035 | 0.0043 | 0.0052 | 90% |
| B–Se | 2.047 | 1 | 0.0030 | 0.0031 | 0.0033 | 0.0037 | 0.0046 | 0.0056 | 87% |
| B–Se | 2.062 | 1 | 0.0031 | 0.0032 | 0.0034 | 0.0039 | 0.0048 | 0.0059 | 84% |
| Ag–B | 2.440 | 1 | 0.0055 | 0.0069 | 0.0097 | 0.0132 | 0.0187 | 0.0245 | 54% |
| Al–S | 2.323 | 1 | 0.0030 | 0.0032 | 0.0038 | 0.0048 | 0.0064 | 0.0082 | 79% |
| Al–Se | 2.356 | 1 | 0.0023 | 0.0024 | 0.0028 | 0.0036 | 0.0048 | 0.0062 | 85% |
| Al–Se | 2.400 | 1 | 0.0026 | 0.0027 | 0.0033 | 0.0043 | 0.0059 | 0.0076 | 85% |
| Al–Se | 2.400 | 1 | 0.0025 | 0.0027 | 0.0032 | 0.0041 | 0.0057 | 0.0073 | 88% |
| Ag–S | 2.559 | 1 | 0.0032 | 0.0042 | 0.0065 | 0.0091 | 0.0132 | 0.0174 | 74% |
| Ag–S | 2.570 | 1 | 0.0036 | 0.0048 | 0.0075 | 0.0106 | 0.0154 | 0.0204 | 78% |
| Ag–S | 2.577 | 1 | 0.0035 | 0.0060 | 0.0101 | 0.0145 | 0.0214 | 0.0283 | 60% |
| Ag–S | 2.589 | 1 | 0.0035 | 0.0056 | 0.0093 | 0.0133 | 0.0195 | 0.0258 | 64% |
| Ag–S | 2.607 | 1 | 0.0037 | 0.0055 | 0.0091 | 0.0130 | 0.0191 | 0.0252 | 65% |
| Ag–S | 2.614 | 1 | 0.0041 | 0.0066 | 0.0112 | 0.0162 | 0.0238 | 0.0316 | 75% |
| Ag–S | 2.633 | 1 | 0.0042 | 0.0064 | 0.0106 | 0.0153 | 0.0225 | 0.0298 | 71% |
| Ag–S | 2.654 | 1 | 0.0044 | 0.0089 | 0.0158 | 0.0231 | 0.0342 | 0.0454 | 48% |
| Ag–S | 2.658 | 1 | 0.0048 | 0.0085 | 0.0150 | 0.0218 | 0.0323 | 0.0429 | 61% |
| Ag–S | 2.683 | 1 | 0.0046 | 0.0088 | 0.0156 | 0.0228 | 0.0338 | 0.0448 | 60% |
| Ag–S | 2.789 | 1 | 0.0053 | 0.0116 | 0.0212 | 0.0312 | 0.0464 | 0.0617 | 47% |
| Ag–S | 2.826 | 1 | 0.0114 | 0.0375 | 0.0728 | 0.1085 | 0.1623 | 0.2162 | 41% |
| Ag–Se | 2.557 | 1 | 0.0020 | 0.0025 | 0.0038 | 0.0053 | 0.0078 | 0.0102 | 80% |
| Ag–Se | 2.557 | 1 | 0.0021 | 0.0027 | 0.0042 | 0.0059 | 0.0086 | 0.0114 | 85% |
| Ag–Se | 2.570 | 1 | 0.0021 | 0.0027 | 0.0043 | 0.0060 | 0.0088 | 0.0116 | 82% |
| Ag–Se | 2.572 | 1 | 0.0023 | 0.0032 | 0.0052 | 0.0075 | 0.0110 | 0.0146 | 83% |
| Ag–Se | 2.582 | 1 | 0.0023 | 0.0031 | 0.0050 | 0.0071 | 0.0104 | 0.0137 | 84% |
| Ag–Se | 2.592 | 1 | 0.0023 | 0.0032 | 0.0053 | 0.0076 | 0.0111 | 0.0147 | 80% |
| Ag–Se | 2.597 | 1 | 0.0023 | 0.0032 | 0.0051 | 0.0073 | 0.0108 | 0.0143 | 84% |
| Ag–Se | 2.614 | 1 | 0.0025 | 0.0036 | 0.0060 | 0.0087 | 0.0128 | 0.0170 | 84% |
| Ag–Se | 2.615 | 1 | 0.0025 | 0.0038 | 0.0064 | 0.0092 | 0.0136 | 0.0180 | 81% |
| Ag–Se | 2.627 | 1 | 0.0026 | 0.0039 | 0.0066 | 0.0095 | 0.0141 | 0.0186 | 76% |
| Ag–Se | 2.627 | 1 | 0.0026 | 0.0039 | 0.0066 | 0.0095 | 0.0140 | 0.0186 | 82% |
| Ag–Se | 2.633 | 1 | 0.0027 | 0.0043 | 0.0075 | 0.0109 | 0.0161 | 0.0213 | 81% |
| Ag–Se | 2.642 | 1 | 0.0026 | 0.0040 | 0.0067 | 0.0098 | 0.0144 | 0.0191 | 73% |
| Ag–Se | 2.654 | 1 | 0.0030 | 0.0056 | 0.0101 | 0.0148 | 0.0219 | 0.0291 | 80% |
| Ag–Se | 2.667 | 1 | 0.0027 | 0.0044 | 0.0075 | 0.0109 | 0.0161 | 0.0214 | 70% |
| Ag–Se | 2.678 | 1 | 0.0034 | 0.0075 | 0.0138 | 0.0204 | 0.0304 | 0.0404 | 65% |
| Ag–Se | 2.699 | 1 | 0.0031 | 0.0052 | 0.0091 | 0.0133 | 0.0197 | 0.0261 | 81% |
| Ag–Se | 2.711 | 1 | 0.0033 | 0.0062 | 0.0112 | 0.0164 | 0.0243 | 0.0323 | 70% |
| Ag–Se | 2.728 | 1 | 0.0035 | 0.0070 | 0.0129 | 0.0189 | 0.0281 | 0.0374 | 68% |
| Ag–Se | 2.773 | 1 | 0.0034 | 0.0070 | 0.0128 | 0.0188 | 0.0280 | 0.0372 | 46% |
| Ag–Se | 2.822 | 1 | 0.0041 | 0.0096 | 0.0179 | 0.0265 | 0.0396 | 0.0526 | 37% |
| Ag–Se | 2.945 | 1 | 0.0049 | 0.0121 | 0.0230 | 0.0341 | 0.0509 | 0.0677 | 29% |
| Ag–Ag | 2.842 | 1 | 0.0032 | 0.0056 | 0.0102 | 0.0149 | 0.0222 | 0.0295 | 72% |
| Ag–Ag | 2.852 | 1 | 0.0034 | 0.0066 | 0.0122 | 0.0179 | 0.0267 | 0.0355 | 70% |
| Ag–Ag | 2.866 | 1 | 0.0032 | 0.0057 | 0.0102 | 0.0151 | 0.0224 | 0.0297 | 71% |
| Ag–Ag | 2.926 | 1 | 0.0040 | 0.0087 | 0.0163 | 0.0242 | 0.0361 | 0.0480 | 55% |
| Ag–Ag | 3.033 | 1 | 0.0048 | 0.0114 | 0.0217 | 0.0322 | 0.0482 | 0.0641 | 52% |
| Ag–Ag | 3.065 | 1 | 0.0100 | 0.0361 | 0.0712 | 0.1064 | 0.1595 | 0.2125 | 81% |
| Ag–Ag | 3.081 | 1 | 0.0052 | 0.0133 | 0.0255 | 0.0380 | 0.0568 | 0.0757 | 32% |
| Ag–Ag | 3.089 | 1 | 0.0060 | 0.0166 | 0.0320 | 0.0477 | 0.0713 | 0.0950 | 55% |
| Ag–Ag | 3.191 | 1 | 0.0135 | 0.0536 | 0.1062 | 0.1589 | 0.2382 | 0.3175 | 47% |
| Ag–Ag | 3.287 | 1 | 0.0073 | 0.0236 | 0.0461 | 0.0688 | 0.1030 | 0.1372 | −12% |
| Ag–Ag | 3.372 | 1 | 0.0082 | 0.0272 | 0.0534 | 0.0798 | 0.1195 | 0.1592 | −1% |
| Ag–Ag | 3.572 | 1 | 0.0054 | 0.0152 | 0.0293 | 0.0436 | 0.0652 | 0.0868 | 4% |
| Ag–Ag | 3.698 | 1 | 0.0077 | 0.0256 | 0.0502 | 0.0750 | 0.1123 | 0.1496 | 13% |
| Ag–Ag | 3.707 | 1 | 0.0100 | 0.0367 | 0.0722 | 0.1081 | 0.1619 | 0.2158 | −6% |
| Ag–Ag | 3.732 | 1 | 0.0069 | 0.0206 | 0.0401 | 0.0599 | 0.0896 | 0.1193 | 19% |

Where a shell is narrow, a measurement sees its thermal σ² and the static variance of its lengths added together. By kind, and split at any gap of over 0.2 Å, these are:

| Pair | Contacts in the primitive cell | Mean length (Å) | Static variance (Å²) | Thermal σ² at 20 K (Å²) | At 300 K | Range of lengths (Å) | Range of σ² at 300 K |
| --- | --- | --- | --- | --- | --- | --- | --- |
| B–S | 14 | 1.861 | 0.0041 | 0.0029 | 0.0032 | 1.762 to 1.949 | 0.0025 to 0.0041 |
| B–Se | 3 | 2.036 | 0.0007 | 0.0030 | 0.0037 | 1.999 to 2.062 | 0.0035 to 0.0039 |
| Ag–B | 1 | 2.440 | 0.0000 | 0.0055 | 0.0132 | 2.440 to 2.440 | 0.0132 to 0.0132 |
| Al–S | 1 | 2.323 | 0.0000 | 0.0030 | 0.0048 | 2.323 to 2.323 | 0.0048 to 0.0048 |
| Al–Se | 3 | 2.385 | 0.0004 | 0.0025 | 0.0040 | 2.356 to 2.400 | 0.0036 to 0.0043 |
| Ag–S | 12 | 2.647 | 0.0065 | 0.0047 | 0.0250 | 2.559 to 2.826 | 0.0091 to 0.1085 |
| Ag–Se | 22 | 2.657 | 0.0086 | 0.0028 | 0.0127 | 2.557 to 2.945 | 0.0053 to 0.0341 |
| Ag–Ag from 2.84 Å | 11 | 3.055 | 0.0286 | 0.0063 | 0.0549 | 2.842 to 3.372 | 0.0149 to 0.1589 |
| Ag–Ag from 3.57 Å | 4 | 3.677 | 0.0038 | 0.0075 | 0.0716 | 3.572 to 3.732 | 0.0436 to 0.1081 |

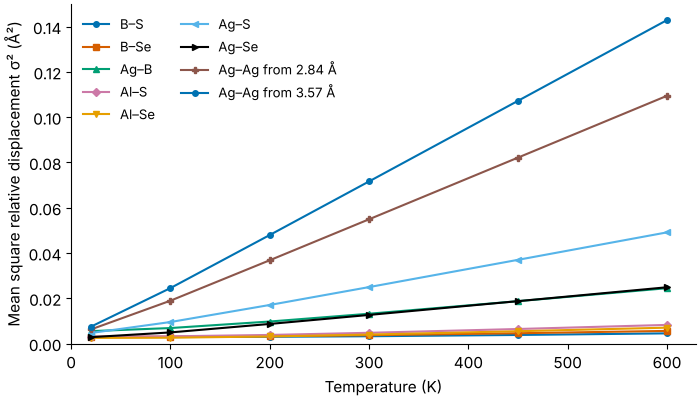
The mean σ² of each kind of near contact in F3. A stiff bond has a small value that rises slowly.

#### Pair distribution

Every pair within 13.5 Å adds a Gaussian of variance σ² at its distance. With ρᵢⱼ(r) the pairs of two elements per Å and per atom, each counted from both of its atoms, ρ the atoms per Å³ and w an element's weight, G(r) = Σ wᵢ·wⱼ·ρᵢⱼ(r)/(⟨w⟩²·r) − 4πr·ρ. Here ρ = 1/19.375. For X-rays w is taken as the atomic number, and for neutrons it is the natural element's scattering length in pymatgen's table. At 300 K, in 1/Å²:

| r (Å) | X-rays | neutrons |
| --- | --- | --- |
| 1.20 | −0.78 | −0.78 |
| 1.30 | −0.84 | −0.84 |
| 1.40 | −0.91 | −0.91 |
| 1.50 | −0.97 | −0.97 |
| 1.60 | −1.03 | −1.03 |
| 1.70 | −1.06 | −0.88 |
| 1.80 | −0.95 | −0.06 |
| 1.90 | −1.02 | −0.14 |
| 2.00 | −1.11 | −0.16 |
| 2.10 | −1.26 | −0.80 |
| 2.20 | −1.37 | −1.34 |
| 2.30 | −1.20 | −1.09 |
| 2.40 | −0.58 | −0.48 |
| 2.50 | 1.36 | 0.79 |
| 2.60 | 3.21 | 2.10 |
| 2.70 | 2.15 | 1.14 |
| 2.80 | 0.88 | 0.10 |
| 2.90 | 0.30 | −0.31 |
| 3.00 | −0.03 | −0.38 |
| 3.10 | −0.12 | −0.28 |
| 3.20 | 0.00 | −0.15 |
| 3.30 | 0.01 | −0.05 |
| 3.40 | −0.25 | −0.16 |
| 3.50 | −0.35 | −0.10 |
| 3.60 | −0.21 | 0.15 |
| 3.70 | 0.04 | 0.51 |
| 3.80 | 0.29 | 0.84 |
| 3.90 | 0.43 | 0.92 |
| 4.00 | 0.41 | 0.62 |
| 4.10 | 0.30 | 0.17 |
| 4.20 | 0.21 | −0.13 |
| 4.30 | 0.19 | −0.13 |
| 4.40 | 0.22 | 0.00 |
| 4.50 | 0.20 | 0.05 |
| 4.60 | 0.05 | −0.04 |
| 4.70 | −0.25 | −0.19 |
| 4.80 | −0.61 | −0.40 |
| 4.90 | −0.87 | −0.58 |
| 5.00 | −0.92 | −0.64 |
| 5.10 | −0.82 | −0.61 |
| 5.20 | −0.61 | −0.44 |
| 5.30 | −0.39 | −0.18 |
| 5.40 | −0.19 | 0.06 |
| 5.50 | −0.07 | 0.20 |
| 5.60 | −0.02 | 0.20 |
| 5.70 | 0.01 | 0.14 |
| 5.80 | 0.05 | 0.08 |
| 5.90 | 0.10 | 0.01 |
| 6.00 | 0.17 | −0.04 |
| 6.10 | 0.25 | −0.04 |
| 6.20 | 0.31 | 0.07 |
| 6.30 | 0.38 | 0.33 |
| 6.40 | 0.40 | 0.54 |
| 6.50 | 0.37 | 0.51 |
| 6.60 | 0.26 | 0.31 |
| 6.70 | 0.12 | 0.06 |
| 6.80 | −0.01 | −0.15 |
| 6.90 | −0.04 | −0.23 |
| 7.00 | 0.05 | −0.11 |
| 7.10 | 0.21 | 0.14 |
| 7.20 | 0.30 | 0.31 |
| 7.30 | 0.26 | 0.27 |
| 7.40 | 0.14 | 0.14 |
| 7.50 | 0.02 | 0.02 |
| 7.60 | −0.11 | −0.10 |
| 7.70 | −0.29 | −0.23 |
| 7.80 | −0.43 | −0.33 |
| 7.90 | −0.46 | −0.29 |
| 8.00 | −0.33 | −0.16 |

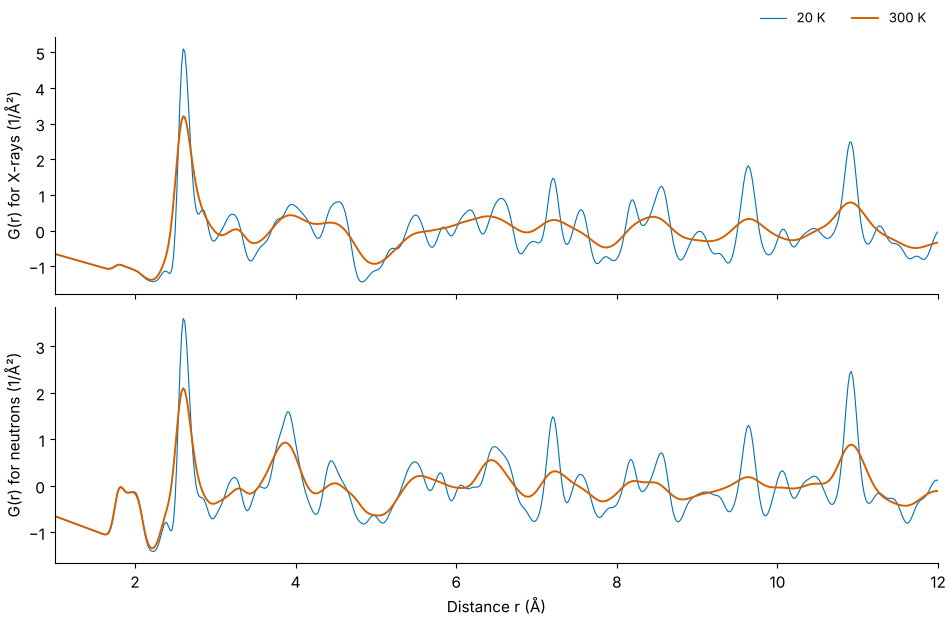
The reduced pair distribution function of F3 at 20 and 300 K, weighted for X-rays and for neutrons. The peaks' widths come from harmonic vibration alone, with no instrument's blur.

#### Kinetic energies and isotopes

An atom's kinetic energy K is half of its share of every mode's energy, and its mean force constant is its mass times its mean square angular frequency. K exceeds the classical 3kT/2 by an amount that, when hot, goes as the force constant over the mass, so among one element's sites the stiffest draws the heavy isotopes most. Modes too soft to count elsewhere are given their classical energy here. For a nominal isotope one unit heavier than the element's mean mass m, whether or not it has one, ln β = (K/kT − 3/2)/(m + 1), to first order in the mass. For the first site below at 300 K that is (65.072/25.852 − 1.5)/(10.81 + 1) = 86.12×10⁻³. Between two phases at equilibrium the difference of their 1000 ln β is the vibrational part of the fractionation, per thousand. In the heaviest elements the nucleus's size matters more.

| Element | Atoms | Nearest neighbour (Å) | K at 20 K (meV) | K at 300 K | K at 600 K | Force constant (N/m) | 1000 ln β at 300 K | At 600 K |
| --- | --- | --- | --- | --- | --- | --- | --- | --- |
| B | 1 | 1.902 | 57.712 | 65.072 | 92.252 | 263 | 86.12 | 24.07 |
| B | 1 | 1.792 | 60.722 | 69.288 | 95.447 | 328 | 99.93 | 29.30 |
| B | 1 | 1.762 | 60.745 | 69.312 | 95.488 | 329 | 100.01 | 29.37 |
| B | 1 | 1.777 | 55.920 | 64.912 | 92.502 | 271 | 85.60 | 24.48 |
| B | 1 | 1.925 | 55.627 | 63.368 | 91.194 | 243 | 80.54 | 22.33 |
| Al | 1 | 2.323 | 28.512 | 46.273 | 81.444 | 168 | 10.36 | 2.69 |
| S | 1 | 1.824 | 28.065 | 47.076 | 82.018 | 233 | 9.71 | 2.61 |
| S | 1 | 1.845 | 27.406 | 46.842 | 81.905 | 228 | 9.44 | 2.54 |
| S | 1 | 1.812 | 24.144 | 45.410 | 81.117 | 186 | 7.76 | 2.08 |
| S | 1 | 1.777 | 22.771 | 44.760 | 80.813 | 172 | 7.00 | 1.91 |
| S | 1 | 1.792 | 27.114 | 46.864 | 81.945 | 231 | 9.46 | 2.57 |
| S | 1 | 1.762 | 27.051 | 47.197 | 82.178 | 244 | 9.85 | 2.70 |
| S | 1 | 1.807 | 28.648 | 47.255 | 82.122 | 239 | 9.92 | 2.67 |
| S | 1 | 1.902 | 29.045 | 46.935 | 81.876 | 224 | 9.54 | 2.53 |
| Se | 1 | 2.356 | 14.121 | 40.855 | 78.612 | 133 | 1.00 | 0.26 |
| Se | 1 | 2.047 | 14.634 | 41.107 | 78.751 | 151 | 1.13 | 0.29 |
| Se | 1 | 2.400 | 14.061 | 40.807 | 78.585 | 129 | 0.98 | 0.25 |
| Se | 1 | 1.999 | 14.681 | 41.182 | 78.795 | 157 | 1.16 | 0.30 |
| Se | 1 | 2.400 | 13.305 | 40.585 | 78.472 | 115 | 0.87 | 0.22 |
| Se | 1 | 2.062 | 15.678 | 41.350 | 78.872 | 166 | 1.24 | 0.32 |
| Ag | 1 | 2.557 | 8.132 | 39.520 | 77.930 | 64 | 0.26 | 0.07 |
| Ag | 1 | 2.570 | 6.521 | 39.238 | 77.787 | 40 | 0.16 | 0.04 |
| Ag | 1 | 2.597 | 7.673 | 39.439 | 77.889 | 57 | 0.23 | 0.06 |
| Ag | 1 | 2.589 | 7.695 | 39.379 | 77.858 | 52 | 0.21 | 0.05 |
| Ag | 1 | 2.559 | 7.388 | 39.384 | 77.862 | 52 | 0.22 | 0.05 |
| Ag | 1 | 2.592 | 6.566 | 39.299 | 77.818 | 45 | 0.18 | 0.05 |
| Ag | 1 | 2.570 | 7.598 | 39.433 | 77.886 | 57 | 0.23 | 0.06 |
| Ag | 1 | 2.572 | 6.461 | 39.266 | 77.802 | 42 | 0.17 | 0.04 |
| Ag | 1 | 2.615 | 7.189 | 39.356 | 77.847 | 50 | 0.21 | 0.05 |
| Ag | 1 | 2.440 | 7.748 | 39.454 | 77.897 | 58 | 0.24 | 0.06 |

### Limits

As a test, six supercells were drawn from the harmonic phonons' own distribution of displacements, with zero-point motion. This is the rms force that the harmonic constants miss in them, as a share of the whole, at the first of 100, 300 and 600 K where it passes 40%. The test's supercell is smaller than the phonons', and has harmonic constants of its own. A large share need not shift an element's mean frequency much.

| T (K) | All atoms of F3 | B | Al | S | Se | Ag |
| --- | --- | --- | --- | --- | --- | --- |
| 300 | 29% | 21% | 24% | 25% | 31% | 51% |
| 600 | 66% | 29% | 36% | 68% | 47% | 86% |

The motion is harmonic, so the peaks are symmetric. These values have no error bar of their own. With the force constants interpolated between the supercell's own wave vectors, F3 has imaginary modes down to 0.55i THz, which are left out of any sum that meets them. At q = (0, 1/9, −1/9) in the conventional cell's reciprocal axes, interpolation gives 0.55i THz, and a supercell that holds that wave vector gives 0.25 THz. So that mode is an artefact of the interpolation. False softness tends to overstate the atoms' thermal motion, and makes other values that hang on the lowest modes less sure. In F3 66% of the rms force at 600 K isn't harmonic, so its values at that temperature and above are rough. For Ag in F3 51% of the rms force isn't harmonic at 300 K, so that element's motion is rough from there. No separate long-range electric term is added to the phonons, so the splitting of longitudinal from transverse optical modes is missing at Γ and rough near it. The Ag–Ag shell has no clear end, as the next distance after 3.732 Å is 3.945 Å. Neutrons are strongly absorbed by natural B, and that absorption is left out.

## Optical properties of AlAg10B5Se6S8 in polymorph F3

Values are for ordering F3-1 (P1) alone. It stands for 85% of this polymorph's weight at 300 K, which includes any orderings that have no DFT of their own.

#### Set-up

The cell has 30 atoms, and these vectors in Å, which fix the axes x, y and z and all fractional coordinates: a₁ = (7.2530, 0.0525, -0.0365); a₂ = (1.8256, 7.9993, 0.0464); a₃ = (0.3884, 4.1031, 10.1670). The ground state is that of r²SCAN+rVV10 in VASP, at 600 eV on a 3×3×2 mesh, with 292 valence electrons.

```
       N       E                     dE             d eps       ncg     rms          rms(c)
DAV:   1    -0.387697614643E+03   -0.38770E+03   -0.83121E+00  5128   0.163E+01    0.379E+00
DAV:   2    -0.387500715015E+03    0.19690E+00   -0.89428E-01  5296   0.931E+00    0.243E+00
DAV:   3    -0.387512917102E+03   -0.12202E-01   -0.25672E-01  5832   0.194E+00    0.135E+00
DAV:   4    -0.387513639217E+03   -0.72212E-03   -0.62012E-02  5232   0.246E+00    0.616E-01
DAV:   5    -0.387511856371E+03    0.17828E-02   -0.17306E-02  5192   0.129E+00    0.103E-01
DAV:   6    -0.387511872806E+03   -0.16435E-04   -0.15831E-03  5720   0.292E-01    0.752E-02
DAV:   7    -0.387511879419E+03   -0.66132E-05   -0.16876E-04  4984   0.568E-02    0.356E-02
DAV:   8    -0.387511878448E+03    0.97085E-06   -0.14497E-05  2688   0.424E-02
   1 F= -.38751188E+03 E0= -.38751188E+03  d E =-.893835E-23
```

Its density was then held while many empty bands were found on other meshes. ε₂ is the sum of the squared dipoles of all the vertical transitions at each energy, broadened by Gaussians of 0.1 eV, since tetrahedra need too much memory in so large a cell. This treats electrons and holes as independent, so it has no excitons, no local fields and no transitions that need a phonon. These are the optical run's main settings.

```
ENCUT = 600
NBANDS = 319
ISMEAR = 0
SIGMA = 0.1
METAGGA = R2SCAN
LUSE_VDW = True
BPARAM = 11.95
CPARAM = 0.0093
ICHARG = 11
LOPTICS = True
OMEGAMAX = 120
NEDOS = 12001
CSHIFT = 1e-06
```

#### Convergence

Both meshes are moved off Γ by half a step, along each axis that has more than one point. A point that lies right on a light band's edge gives that edge too much weight, and here the edge is at Γ.

On the 4×3×2 mesh VASP's real part begins with the static tensor:

```
  frequency dependent      REAL DIELECTRIC FUNCTION (independent particle, no local field effects) density-density
     E(ev)        X           Y           Z
    0.000000    7.234128    7.692814    8.190280
```

On the 5×4×3 mesh VASP's real part begins with the static tensor:

```
  frequency dependent      REAL DIELECTRIC FUNCTION (independent particle, no local field effects) density-density
     E(ev)        X           Y           Z
    0.000000    7.246652    7.727484    8.279272
```

| Mesh | Distinct points | Bands | Complete to (eV) | Least direct gap (eV) | ε₁(0) along x | Along y | Along z | Mean |
| --- | --- | --- | --- | --- | --- | --- | --- | --- |
| 4×3×2 | 12 | 320 | 22.53 | 1.558 | 7.232 | 7.691 | 8.188 | 7.704 |
| 5×4×3 | 30 | 320 | 22.4 | 1.418 | 7.245 | 7.725 | 8.276 | 7.749 |

A run is complete up to its top band's lowest level, measured from the valence top. VASP rounds the number of bands up to suit its processors, so two meshes can have unlike numbers. The finer mesh is the one used from here on. As a check, the static limit was also summed directly from the dipoles at the mesh's points, as ε = 1 + (8π e²/V) Σ w r²/ΔE, where r² is the squared dipole as a mean over x, y and z, with e² = 14.400 eV Å, V = 587.37 Å³ and w each point's weight with its spins. That gives 7.749, against 7.751 from VASP. Up to 20 eV, where both runs are complete, this sum is 7.626 on the coarser mesh and 7.672 on the finer. The table shows how this sum and the oscillator strengths build up with the transitions' energy.

| Up to (eV) | ε₁(0) so far | Electrons' worth of strength |
| --- | --- | --- |
| 2 | 1.280 | 0.36 |
| 3 | 2.208 | 2.92 |
| 4 | 3.313 | 8.69 |
| 5 | 4.286 | 17.09 |
| 6 | 5.125 | 27.90 |
| 7 | 5.805 | 40.09 |
| 8 | 6.342 | 52.92 |
| 9 | 6.728 | 64.73 |
| 10 | 6.999 | 75.10 |
| 12 | 7.316 | 91.08 |
| 14 | 7.474 | 102.33 |
| 16 | 7.565 | 111.01 |
| 18 | 7.628 | 118.63 |
| 20 | 7.672 | 125.34 |
| 22 | 7.703 | 131.30 |
| 24 | 7.727 | 136.51 |
| 26 | 7.741 | 140.23 |
| 28 | 7.744 | 141.23 |
| 30 | 7.745 | 141.42 |
| all | 7.749 | 148.09 |

A complete set of bands would give about the cell's 292 electrons, so 144 are missing, all in transitions above 22.4 eV. One electron's strength at the energy ΔE adds (4π e² ħ²/mV)/ΔE² = 2.35 eV²/ΔE² to the static permittivity. So the permittivity here is too low, by at most 144 × 2.35/22.4² = 0.67, and by less as far as those transitions lie higher.

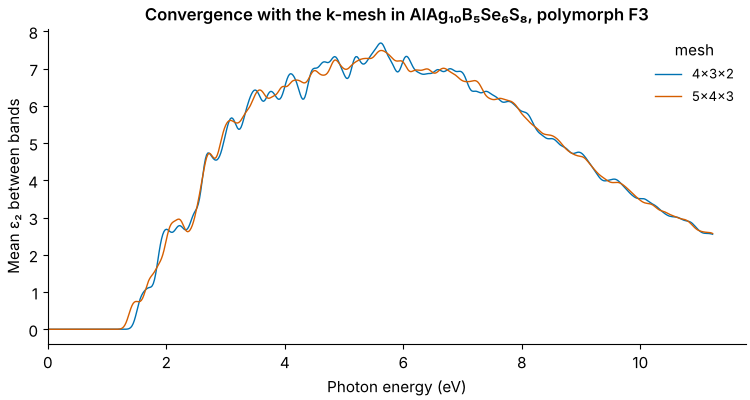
The mean ε₂ of transitions between bands on each k-mesh, as calculated, with no shift and no further smoothing.

#### The gap

The band edges were sought on the finer mesh and in a further run at the held density, at Γ and at the band edges' own points. These are VASP's levels in eV round the gap, where the edges and the least direct gap lie.

```
 k-point     2 :       0.0000    0.0000   -0.5000
  band No.  band energies     occupation
    145       3.9028      2.00000
    146       4.2710      2.00000
    147       5.9102      0.00000
    148       6.1036      0.00000
 k-point     3 :       0.0000    0.0000    0.0000
  band No.  band energies     occupation
    145       4.0190      2.00000
    146       4.0781      2.00000
    147       5.3167      0.00000
    148       6.2162      0.00000
```

So r²SCAN+rVV10 has the valence top at (0, 0, -0.5) and the conduction bottom at Γ, and its gap is 5.3167 − 4.2710 = 1.046 eV. The least direct gap is 1.239 eV, at Γ.

A semilocal functional tends to make gaps too narrow, so the levels were calculated again in the hybrid HSE06. A gap needs fewer k-points than a spectrum does. It was run at 500 eV on a 3×2×2 mesh, with the band edges' own points added at no weight where the mesh lacks them. r²SCAN was run first with the same settings and no rVV10, to give the starting orbitals and a gap to compare with.

```
 k-point     5 :       0.0000    0.0000    0.5000
  band No.  band energies     occupation
    145       3.9206      2.00000
    146       4.2870      2.00000
    147       5.9436      0.00000
    148       6.1351      0.00000
 k-point     1 :       0.0000    0.0000    0.0000
  band No.  band energies     occupation
    145       4.0358      2.00000
    146       4.0940      2.00000
    147       5.3615      0.00000
    148       6.2468      0.00000
```

Its gap is 5.3615 − 4.2870 = 1.075 eV, and its least direct gap among these few points 1.268 eV. The hybrid then took these settings and cycles.

```
ENCUT = 500
NBANDS = 160
GGA = PE
LHFCALC = True
HFSCREEN = 0.20787
PRECFOCK = Fast
```

```
       N       E                     dE             d eps       ncg     rms          rms(c)
DAV:   1    -0.108084739067E+03   -0.10808E+03   -0.30605E+00  3896   0.120E+01    0.513E+00
DAV:   2    -0.108165956638E+03   -0.81218E-01   -0.67906E-01  3928   0.441E+00    0.511E+00
DAV:   3    -0.108157109114E+03    0.88475E-02   -0.32945E-02  4108   0.141E+00    0.450E+00
DAV:   4    -0.108153088571E+03    0.40205E-02   -0.16140E-02  3460   0.846E-01    0.347E+00
DAV:   5    -0.108152350902E+03    0.73767E-03   -0.14316E-03  1676   0.348E-01    0.260E+00
DAV:   6    -0.108152331524E+03    0.19378E-04   -0.49395E-03  2452   0.192E-01    0.192E+00
DAV:   7    -0.108152345096E+03   -0.13572E-04   -0.39325E-04  1472   0.127E-01
   1 F= -.10815235E+03 E0= -.10815235E+03  d E =-.197351E-15
```

These are its levels at every point that was run.

```
 k-point     1 :       0.0000    0.0000    0.0000
  band No.  band energies     occupation
    145       3.6318      2.00000
    146       3.6952      2.00000
    147       5.4945      0.00000
    148       6.4520      0.00000
 k-point     2 :       0.3333    0.0000    0.0000
  band No.  band energies     occupation
    145       3.5583      2.00000
    146       3.7450      2.00000
    147       6.0704      0.00000
    148       6.2673      0.00000
 k-point     3 :       0.0000    0.5000    0.0000
  band No.  band energies     occupation
    145       3.5736      2.00000
    146       3.6609      2.00000
    147       6.1795      0.00000
    148       6.4590      0.00000
 k-point     4 :       0.3333    0.5000    0.0000
  band No.  band energies     occupation
    145       3.4128      2.00000
    146       3.5891      2.00000
    147       6.0996      0.00000
    148       6.7086      0.00000
 k-point     5 :       0.0000    0.0000    0.5000
  band No.  band energies     occupation
    145       3.4996      2.00000
    146       3.8935      2.00000
    147       6.1030      0.00000
    148       6.3236      0.00000
 k-point     6 :       0.3333    0.0000    0.5000
  band No.  band energies     occupation
    145       3.4840      2.00000
    146       3.7106      2.00000
    147       6.1424      0.00000
    148       6.3021      0.00000
 k-point     7 :       0.0000    0.5000    0.5000
  band No.  band energies     occupation
    145       3.4851      2.00000
    146       3.6509      2.00000
    147       6.2263      0.00000
    148       6.4060      0.00000
 k-point     8 :       0.3333    0.5000    0.5000
  band No.  band energies     occupation
    145       3.3987      2.00000
    146       3.6320      2.00000
    147       6.1794      0.00000
    148       6.5846      0.00000
```

The valence top lies at (0, 0, 0.5) and the conduction bottom at Γ, so the gap is 5.4945 − 3.8935 = 1.601 eV. Among these points the least direct gap is 1.799 eV, at Γ. At the same settings the hybrid thus changes the gap by +0.526 eV. Those settings, with no rVV10, a lower cutoff and fewer points, take the gap from r²SCAN+rVV10's 1.046 to 1.075 eV, which no error bar here covers. Against the gap of the spectrum's own bands, HSE06's lies 1.6010 − 1.0457 = 0.5553 eV higher. Moving all their empty levels up by that puts their least direct gap at 1.239 + 0.555 = 1.79 eV.

For an error bar both were run again on a 2×2×1 mesh. First r²SCAN, then HSE06:

```
 k-point     5 :       0.0000    0.0000   -0.5000
  band No.  band energies     occupation
    145       3.9225      2.00000
    146       4.2903      2.00000
    147       5.9460      0.00000
    148       6.1356      0.00000
 k-point     1 :       0.0000    0.0000    0.0000
  band No.  band energies     occupation
    145       4.0437      2.00000
    146       4.1029      2.00000
    147       5.3626      0.00000
    148       6.2477      0.00000
```

```
 k-point     5 :       0.0000    0.0000   -0.5000
  band No.  band energies     occupation
    145       3.5051      2.00000
    146       3.9029      2.00000
    147       6.1014      0.00000
    148       6.3216      0.00000
 k-point     1 :       0.0000    0.0000    0.0000
  band No.  band energies     occupation
    145       3.6314      2.00000
    146       3.6937      2.00000
    147       5.5060      0.00000
    148       6.4576      0.00000
```

Here the gaps are 5.3626 − 4.2903 = 1.072 eV and 5.5060 − 3.9029 = 1.603 eV, so the hybrid's change is +0.531 eV. HSE06's gaps on the two meshes differ by |1.6010 − 1.6031| = 0.0021 eV.

Heavy atoms' orbitals make up part of the band edges, so r²SCAN was also run with spinors and spin–orbit coupling, self-consistently on a 2×2×1 mesh with the band edges' own points added. Without the coupling it gave edges that are already printed above. These are the edges with it, where each level holds one electron.

```
 k-point     5 :       0.0000    0.0000   -0.5000
  band No.  band energies     occupation
    289       3.9394      1.00000
    290       3.9394      1.00000
    291       4.2957      0.99934
    292       4.2957      0.99934
    293       5.9456      0.00000
    294       5.9456      0.00000
    295       6.1361      0.00000
    296       6.1361      0.00000
 k-point     1 :       0.0000    0.0000    0.0000
  band No.  band energies     occupation
    289       4.0394      1.00000
    290       4.0394      1.00000
    291       4.1225      1.00000
    292       4.1225      1.00000
    293       5.3628      0.00000
    294       5.3628      0.00000
    295       6.2481      0.00000
    296       6.2481      0.00000
```

The gap goes from 5.3626 − 4.2903 = 1.072 eV to 5.3628 − 4.2957 = 1.067 eV, a change of -0.005 eV. Added to HSE06's gap, that gives 1.60 eV. The spectrum below leaves the coupling out.

#### Which transitions are allowed

A transition's oscillator strength along an axis is f = ΔE |r|² / (ħ²/2m), with r the dipole between its two states, read from VASP's file WAVEDER. It is added up over degenerate levels, for one spin. ħ²/2m is 3.810 eV Å². Here and below, physical constants are CODATA's. V1 is the highest filled band and C1 the lowest empty one. Here a transition counts as allowed if f reaches 0.05 along some axis, as forbidden if it stays under 0.001, and as weak in between. These are the lowest at the points of the further run, among those from at most the 11 highest filled bands to at most the 7 lowest empty ones, with r²SCAN+rVV10's own energies.

At (0.1, 0.125, 0.167):

| ΔE (eV) | From | To | r² along x, y, z (Å²) | f along x | f along y | f along z | Kind |
| --- | --- | --- | --- | --- | --- | --- | --- |
| 1.418 | V1 (Se p 53% and Ag d 36%) | C1 (Ag s 26%, Se s 24%, Ag d 13% and Se p 10%) | 0.7720, 0.0356, 2.8987 | 0.2873 | 0.0133 | 1.0787 | allowed |
| 1.505 | V2 (Se p 43%, Ag d 39% and S p 11%) | C1 (Ag s 26%, Se s 24%, Ag d 13% and Se p 10%) | 0.0086, 1.2627, 0.6466 | 0.0034 | 0.4988 | 0.2554 | allowed |
| 1.710 | V3 (Se p 45% and Ag d 42%) | C1 (Ag s 26%, Se s 24%, Ag d 13% and Se p 10%) | 0.0724, 0.3590, 0.2787 | 0.0325 | 0.1612 | 0.1251 | allowed |
| 1.759 | V4 (Ag d 44% and Se p 39%) | C1 (Ag s 26%, Se s 24%, Ag d 13% and Se p 10%) | 0.2010, 0.0169, 0.0836 | 0.0928 | 0.0078 | 0.0386 | allowed |
| 2.036 | V5 (Ag d 39%, Se p 33% and S p 18%) | C1 (Ag s 26%, Se s 24%, Ag d 13% and Se p 10%) | 0.4846, 0.3021, 0.1329 | 0.2589 | 0.1614 | 0.0710 | allowed |
| 2.071 | V6 (Ag d 41%, Se p 38% and S p 13%) | C1 (Ag s 26%, Se s 24%, Ag d 13% and Se p 10%) | 0.1403, 0.8595, 0.7651 | 0.0762 | 0.4671 | 0.4158 | allowed |
| 2.111 | V1 (Se p 53% and Ag d 36%) | C2 (B p 36%, S p 16%, Ag s 12% and Ag d 11%) | 0.0081, 0.0628, 0.2306 | 0.0045 | 0.0348 | 0.1278 | allowed |
| 2.198 | V2 (Se p 43%, Ag d 39% and S p 11%) | C2 (B p 36%, S p 16%, Ag s 12% and Ag d 11%) | 0.0548, 0.0151, 0.0894 | 0.0316 | 0.0087 | 0.0516 | allowed |
| 2.211 | V7 (Ag d 45%, Se p 38% and S p 11%) | C1 (Ag s 26%, Se s 24%, Ag d 13% and Se p 10%) | 1.3630, 0.1823, 0.1795 | 0.7910 | 0.1058 | 0.1042 | allowed |
| 2.357 | V8 (Ag d 41%, Se p 30% and S p 20%) | C1 (Ag s 26%, Se s 24%, Ag d 13% and Se p 10%) | 0.0109, 0.0938, 0.0533 | 0.0067 | 0.0580 | 0.0330 | allowed |
| 2.368 | V1 (Se p 53% and Ag d 36%) | C3 (B p 39%, S p 15%, Ag d 14% and Se p 11%) | 0.0256, 0.0120, 0.0559 | 0.0159 | 0.0075 | 0.0347 | weak |
| 2.403 | V3 (Se p 45% and Ag d 42%) | C2 (B p 36%, S p 16%, Ag s 12% and Ag d 11%) | 0.0272, 0.0515, 0.0172 | 0.0171 | 0.0325 | 0.0109 | weak |

At (0, 0, -0.5):

| ΔE (eV) | From | To | r² along x, y, z (Å²) | f along x | f along y | f along z | Kind |
| --- | --- | --- | --- | --- | --- | --- | --- |
| 1.639 | V1 (Se p 46% and Ag d 40%) | C1 (Se p 21%, Ag s 20%, Ag d 15%, S p 13%, B p 12% and Se s 11%) | 0.1702, 0.1651, 0.4996 | 0.0732 | 0.0711 | 0.2150 | allowed |
| 1.833 | V1 (Se p 46% and Ag d 40%) | C2 (B p 35%, Se p 16%, Ag d 14%, S p 12% and Ag s 11%) | 0.0230, 0.0137, 0.0191 | 0.0111 | 0.0066 | 0.0092 | weak |
| 2.007 | V2 (Se p 42% and Ag d 42%) | C1 (Se p 21%, Ag s 20%, Ag d 15%, S p 13%, B p 12% and Se s 11%) | 0.3749, 0.1078, 0.0243 | 0.1975 | 0.0568 | 0.0128 | allowed |
| 2.031 | V3 (Se p 41%, Ag d 41% and S p 12%) | C1 (Se p 21%, Ag s 20%, Ag d 15%, S p 13%, B p 12% and Se s 11%) | 0.0002, 0.0969, 0.2540 | 0.0001 | 0.0516 | 0.1354 | allowed |
| 2.201 | V2 (Se p 42% and Ag d 42%) | C2 (B p 35%, Se p 16%, Ag d 14%, S p 12% and Ag s 11%) | 0.0028, 0.0140, 0.0097 | 0.0016 | 0.0081 | 0.0056 | weak |
| 2.225 | V3 (Se p 41%, Ag d 41% and S p 12%) | C2 (B p 35%, Se p 16%, Ag d 14%, S p 12% and Ag s 11%) | 0.0059, 0.0012, 0.0024 | 0.0034 | 0.0007 | 0.0014 | weak |
| 2.228 | V4 (Se p 47% and Ag d 37%) | C1 (Se p 21%, Ag s 20%, Ag d 15%, S p 13%, B p 12% and Se s 11%) | 0.0615, 0.0158, 0.0230 | 0.0360 | 0.0093 | 0.0135 | weak |
| 2.232 | V1 (Se p 46% and Ag d 40%) | C3 (B p 37%, Se s 13%, Se p 11% and Ag s 11%) | 0.1053, 0.3391, 0.0296 | 0.0617 | 0.1987 | 0.0174 | allowed |
| 2.254 | V1 (Se p 46% and Ag d 40%) | C4 (Se p 18%, Se s 17%, Ag s 16%, B p 13% and Ag d 12%) | 0.3887, 0.2401, 0.5595 | 0.2300 | 0.1421 | 0.3310 | allowed |
| 2.297 | V5 (Se p 46% and Ag d 34%) | C1 (Se p 21%, Ag s 20%, Ag d 15%, S p 13%, B p 12% and Se s 11%) | 0.0027, 0.2221, 0.0340 | 0.0016 | 0.1339 | 0.0205 | allowed |
| 2.421 | V4 (Se p 47% and Ag d 37%) | C2 (B p 35%, Se p 16%, Ag d 14%, S p 12% and Ag s 11%) | 0.1293, 0.0001, 0.1191 | 0.0822 | 0.0000 | 0.0757 | allowed |
| 2.491 | V5 (Se p 46% and Ag d 34%) | C2 (B p 35%, Se p 16%, Ag d 14%, S p 12% and Ag s 11%) | 0.0006, 0.0449, 0.0442 | 0.0004 | 0.0293 | 0.0289 | weak |

At Γ:

| ΔE (eV) | From | To | r² along x, y, z (Å²) | f along x | f along y | f along z | Kind |
| --- | --- | --- | --- | --- | --- | --- | --- |
| 1.239 | V1 (Se p 49% and Ag d 39%) | C1 (Ag s 28%, Se s 27%, Ag d 13% and S s 11%) | 1.5092, 0.5960, 2.8405 | 0.4906 | 0.1938 | 0.9234 | allowed |
| 1.298 | V2 (Se p 50% and Ag d 37%) | C1 (Ag s 28%, Se s 27%, Ag d 13% and S s 11%) | 0.0574, 1.9338, 3.3799 | 0.0196 | 0.6586 | 1.1512 | allowed |
| 1.439 | V3 (Se p 45% and Ag d 41%) | C1 (Ag s 28%, Se s 27%, Ag d 13% and S s 11%) | 0.1240, 0.2290, 0.1001 | 0.0468 | 0.0865 | 0.0378 | allowed |
| 1.581 | V4 (Ag d 44% and Se p 41%) | C1 (Ag s 28%, Se s 27%, Ag d 13% and S s 11%) | 0.0969, 0.0002, 0.0078 | 0.0402 | 0.0001 | 0.0032 | weak |
| 1.789 | V5 (Ag d 39%, Se p 33% and S p 18%) | C1 (Ag s 28%, Se s 27%, Ag d 13% and S s 11%) | 0.5928, 0.1332, 0.0103 | 0.2783 | 0.0625 | 0.0048 | allowed |
| 1.847 | V6 (Ag d 40%, Se p 34% and S p 15%) | C1 (Ag s 28%, Se s 27%, Ag d 13% and S s 11%) | 0.4455, 1.6699, 1.4073 | 0.2160 | 0.8097 | 0.6824 | allowed |
| 2.012 | V7 (Ag d 43%, Se p 39% and S p 11%) | C1 (Ag s 28%, Se s 27%, Ag d 13% and S s 11%) | 1.7636, 0.0099, 0.2762 | 0.9315 | 0.0052 | 0.1459 | allowed |
| 2.138 | V1 (Se p 49% and Ag d 39%) | C2 (B p 36%, S p 15%, Ag s 12%, Ag d 12% and Se p 11%) | 0.0012, 0.0375, 0.4100 | 0.0007 | 0.0211 | 0.2301 | allowed |
| 2.195 | V8 (Ag d 41%, Se p 32% and S p 19%) | C1 (Ag s 28%, Se s 27%, Ag d 13% and S s 11%) | 0.0013, 0.0815, 0.0442 | 0.0007 | 0.0470 | 0.0255 | weak |
| 2.197 | V2 (Se p 50% and Ag d 37%) | C2 (B p 36%, S p 15%, Ag s 12%, Ag d 12% and Se p 11%) | 0.0085, 0.0000, 0.0168 | 0.0049 | 0.0000 | 0.0097 | weak |
| 2.279 | V9 (Ag d 44%, Se p 26% and S p 23%) | C1 (Ag s 28%, Se s 27%, Ag d 13% and S s 11%) | 0.0207, 0.4944, 0.0455 | 0.0124 | 0.2957 | 0.0272 | allowed |
| 2.338 | V3 (Se p 45% and Ag d 41%) | C2 (B p 36%, S p 15%, Ag s 12%, Ag d 12% and Se p 11%) | 0.0082, 0.1701, 0.0500 | 0.0050 | 0.1044 | 0.0307 | allowed |

The lowest transition, at Γ, goes from Se p 49% and Ag d 39% to Ag s 28%, Se s 27%, Ag d 13% and S s 11%. It is allowed, with f = 0.923 along z.

#### The spectrum

These are rows of VASP's imaginary part, every 0.1 eV and then every 0.5, on the 5×4×3 mesh, from just under the gap, before any shift.

```
  frequency dependent IMAGINARY DIELECTRIC FUNCTION (independent particle, no local field effects) density-density
     E(ev)      X         Y         Z
    1.000000    0.000000    0.000000    0.000000
    1.100000    0.000012    0.000001    0.000045
    1.200000    0.002484    0.000162    0.009343
    1.300000    0.071355    0.011501    0.269435
    1.400000    0.306655    0.216882    1.139822
    1.500000    0.393994    0.781328    1.030656
    1.600000    0.488157    0.786651    1.117137
    1.700000    0.492659    0.831506    2.620633
    1.800000    0.773643    1.002777    2.872341
    1.900000    1.287110    1.572259    2.672794
    2.000000    1.680747    2.298674    3.363182
    2.100000    2.227227    2.501451    3.912386
    2.200000    2.758996    2.380417    3.744892
    2.300000    2.656331    2.149630    3.215574
    2.400000    2.649199    2.121319    3.127072
    2.500000    3.105762    2.624854    3.796295
    2.600000    3.771929    3.619780    4.580277
    2.700000    4.197222    4.576279    5.298592
    2.800000    4.112905    4.628524    5.017474
    2.900000    4.289457    5.036016    5.269114
    3.000000    4.855528    5.739680    5.893331
    3.100000    5.132434    5.521480    6.187827
    3.200000    4.948991    5.268413    6.329136
    3.300000    5.189643    5.389343    6.534563
    3.400000    5.170401    5.893736    6.840441
    3.500000    5.077302    6.576627    7.234851
    3.600000    5.270849    6.481515    7.522190
    3.700000    5.337464    6.055946    7.291643
    3.800000    5.730240    6.074797    7.003590
    3.900000    6.255921    6.377810    6.525572
    4.000000    6.308693    6.772730    6.493428
    4.100000    6.113962    6.822100    6.946884
    4.200000    6.079399    7.025460    6.880392
    4.300000    6.183510    7.076811    6.648898
    4.400000    6.242684    7.159964    6.762015
    4.500000    6.317404    7.121828    7.427164
    4.600000    6.344351    6.712615    7.490124
    4.700000    6.499814    6.738419    7.296745
    4.800000    6.750398    7.216255    7.386705
    4.900000    6.826630    7.384425    7.322129
    5.000000    6.607263    7.299225    7.091115
    5.100000    6.820097    7.159920    7.186294
    5.200000    7.061200    7.155600    7.349829
    5.300000    6.849794    7.368275    7.605144
    5.400000    6.633709    7.559029    7.594604
    5.500000    6.591248    8.070746    7.238986
    5.600000    6.833635    8.412353    7.224697
    5.700000    7.163152    8.142072    6.989755
    5.800000    7.121980    7.780246    7.015248
    5.900000    6.875383    7.492510    7.223647
    6.000000    6.722673    7.543360    7.274837
    6.100000    6.667729    7.378118    6.787692
    6.200000    6.863134    7.303556    6.648550
    6.300000    6.734124    7.177430    6.942478
    6.400000    6.685626    7.194571    7.098515
    6.500000    6.572872    7.091897    7.015496
    6.600000    6.432693    7.422187    6.962038
    6.700000    6.618856    7.500447    6.911436
    6.800000    6.572071    7.333998    6.851895
    6.900000    6.443561    7.113215    6.819670
    7.000000    6.304606    7.006856    6.684781
    7.100000    6.435460    6.972712    6.510748
    7.200000    6.601984    6.962366    6.458125
    7.300000    6.406699    6.890374    6.335125
    7.400000    5.990706    6.631938    6.216448
    7.500000    5.792855    6.534771    6.192422
    7.600000    5.719044    6.587991    6.254700
    7.700000    5.746679    6.555100    6.238008
    7.800000    5.643056    6.530668    6.229764
    7.900000    5.486286    6.354788    6.192360
    8.000000    5.343080    6.138678    5.873621
    8.100000    5.273396    5.886349    5.692834
    8.200000    5.082743    5.602873    5.694048
    8.300000    4.871697    5.490118    5.613699
    8.400000    4.728652    5.410469    5.560442
    8.500000    4.709093    5.364492    5.508595
    8.600000    4.728034    5.268042    5.322835
    8.700000    4.603586    5.127883    5.062703
    8.800000    4.414999    5.022466    4.886603
    8.900000    4.409354    4.930888    4.704343
    9.000000    4.399104    4.887567    4.619569
    9.100000    4.324720    4.779869    4.480259
    9.200000    4.135113    4.546683    4.330217
    9.300000    3.922299    4.358041    4.208286
    9.400000    3.786657    4.217910    4.115679
    9.500000    3.748358    4.096640    3.987519
    9.600000    3.830207    4.135661    3.891521
    9.700000    3.854392    4.028266    3.792403
    9.800000    3.799773    3.724140    3.725381
    9.900000    3.619362    3.520974    3.648045
   10.000000    3.414004    3.395987    3.563886
   10.100000    3.351624    3.372140    3.425181
   10.200000    3.382785    3.318189    3.357284
   10.300000    3.297330    3.158442    3.235681
   10.400000    3.196961    3.148062    3.128593
   10.500000    3.128920    3.098545    3.033577
   10.600000    3.135922    2.934411    2.978804
   10.700000    3.138636    2.813934    2.931125
   10.800000    3.172402    2.730532    2.813109
   10.900000    2.964480    2.674153    2.621873
   11.000000    2.781842    2.582662    2.564117
   11.100000    2.800057    2.499352    2.529656
   11.200000    2.835581    2.425812    2.498241
   11.500000    2.477207    2.072511    2.291418
   12.000000    2.142095    1.853022    1.989734
   12.500000    1.897305    1.633876    1.767418
   13.000000    1.714573    1.498042    1.559601
   13.500000    1.557779    1.316012    1.432960
   14.000000    1.398362    1.186674    1.259334
   14.500000    1.244982    1.087456    1.096988
   15.000000    1.104099    1.023437    1.014044
   15.500000    1.069157    0.992285    0.910528
   16.000000    1.004185    0.919254    0.855053
   16.500000    0.935986    0.873704    0.817382
   17.000000    0.881261    0.796689    0.771395
   17.500000    0.831777    0.753474    0.731550
   18.000000    0.772129    0.710204    0.689409
   18.500000    0.725601    0.672162    0.655964
   19.000000    0.687106    0.631067    0.633075
   19.500000    0.644866    0.600828    0.592614
   20.000000    0.614430    0.567575    0.574196
   20.500000    0.563087    0.536958    0.547181
   21.000000    0.529851    0.506769    0.519401
   21.500000    0.514379    0.477139    0.486769
   22.000000    0.499737    0.457071    0.465396
```

Every transition under 30 eV was moved up by the 0.555 eV that brings the gap to HSE06's, with its dipole kept, and ε₁ was found again. That takes the mean static permittivity from 7.75 to 7.02, with principal values from 6.51 to 7.52.

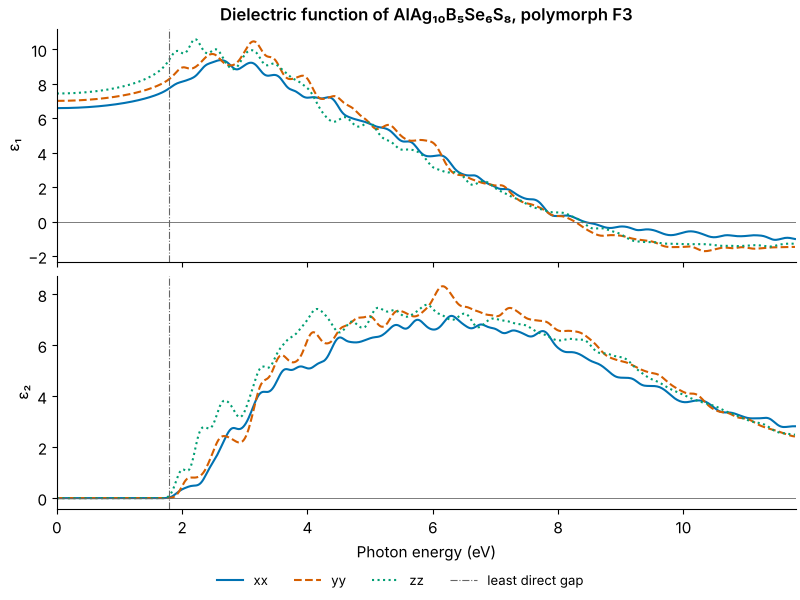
The real (top) and imaginary (bottom) diagonal parts of the dielectric tensor from independent transitions in r²SCAN+rVV10, moved up by 0.56 eV to HSE06's gap, smoothed by 0.05 eV.

The table gives the tensor that results, in the axes above, each value as a mean over 0.02 eV. The complex index is n + ik = √ε, the absorption coefficient is α = 4πk/λ, and the reflectance face on is |(√ε − 1)/(√ε + 1)|². In the table n, k and α are those of the mean of the tensor's diagonal, and R is the mean over its three principal polarisations.

| Energy (eV) | ε₁ xx | ε₁ yy | ε₁ zz | ε₁ xy | ε₁ xz | ε₁ yz | ε₂ xx | ε₂ yy | ε₂ zz | ε₂ xy | ε₂ xz | ε₂ yz | n | k | α (1/µm) | R (%) |
| --- | --- | --- | --- | --- | --- | --- | --- | --- | --- | --- | --- | --- | --- | --- | --- | --- |
| 0.0 | 6.59 | 7.01 | 7.44 | 0.04 | -0.27 | 0.02 | 0.00 | 0.00 | 0.00 | 0.00 | 0.00 | 0.00 | 2.649 | 0.000 | 0.00 | 20.4 |
| 0.5 | 6.65 | 7.08 | 7.52 | 0.04 | -0.27 | 0.02 | 0.00 | 0.00 | 0.00 | 0.00 | 0.00 | 0.00 | 2.662 | 0.000 | 0.00 | 20.6 |
| 0.8 | 6.75 | 7.19 | 7.66 | 0.05 | -0.28 | 0.03 | 0.00 | 0.00 | 0.00 | 0.00 | 0.00 | 0.00 | 2.683 | 0.000 | 0.00 | 20.9 |
| 0.9 | 6.79 | 7.23 | 7.73 | 0.05 | -0.29 | 0.03 | 0.00 | 0.00 | 0.00 | 0.00 | 0.00 | 0.00 | 2.693 | 0.000 | 0.00 | 21.0 |
| 1.0 | 6.85 | 7.29 | 7.80 | 0.05 | -0.29 | 0.03 | 0.00 | 0.00 | 0.00 | 0.00 | 0.00 | 0.00 | 2.704 | 0.000 | 0.00 | 21.1 |
| 1.1 | 6.90 | 7.36 | 7.89 | 0.05 | -0.30 | 0.03 | 0.00 | 0.00 | 0.00 | 0.00 | 0.00 | 0.00 | 2.717 | 0.000 | 0.00 | 21.3 |
| 1.2 | 6.97 | 7.43 | 7.99 | 0.06 | -0.31 | 0.04 | 0.00 | 0.00 | 0.00 | 0.00 | 0.00 | 0.00 | 2.732 | 0.000 | 0.00 | 21.5 |
| 1.3 | 7.05 | 7.52 | 8.11 | 0.06 | -0.32 | 0.04 | 0.00 | 0.00 | 0.00 | 0.00 | 0.00 | 0.00 | 2.750 | 0.000 | 0.00 | 21.7 |
| 1.4 | 7.14 | 7.62 | 8.26 | 0.07 | -0.33 | 0.05 | 0.00 | 0.00 | 0.00 | 0.00 | 0.00 | 0.00 | 2.770 | 0.000 | 0.00 | 22.0 |
| 1.5 | 7.25 | 7.74 | 8.43 | 0.07 | -0.34 | 0.05 | 0.00 | 0.00 | 0.00 | 0.00 | 0.00 | 0.00 | 2.794 | 0.000 | 0.00 | 22.3 |
| 1.6 | 7.37 | 7.88 | 8.65 | 0.08 | -0.37 | 0.07 | 0.00 | 0.00 | 0.00 | 0.00 | 0.00 | 0.00 | 2.822 | 0.000 | 0.00 | 22.7 |
| 1.7 | 7.53 | 8.05 | 8.94 | 0.10 | -0.41 | 0.08 | 0.00 | 0.00 | 0.00 | 0.00 | 0.00 | 0.00 | 2.859 | 0.000 | 0.00 | 23.2 |
| 1.8 | 7.75 | 8.28 | 9.42 | 0.12 | -0.51 | 0.10 | 0.01 | 0.00 | 0.05 | 0.00 | -0.02 | 0.00 | 2.912 | 0.004 | 0.07 | 23.8 |
| 1.9 | 8.02 | 8.64 | 10.02 | 0.16 | -0.62 | 0.17 | 0.16 | 0.06 | 0.63 | 0.03 | -0.27 | 0.00 | 2.983 | 0.047 | 0.91 | 24.7 |
| 2.0 | 8.11 | 9.03 | 9.71 | 0.20 | -0.27 | 0.24 | 0.36 | 0.48 | 1.26 | 0.11 | -0.51 | 0.12 | 2.994 | 0.117 | 2.37 | 25.0 |
| 2.1 | 8.25 | 8.86 | 9.95 | 0.08 | -0.03 | 0.24 | 0.46 | 0.85 | 0.92 | 0.25 | -0.25 | 0.18 | 3.006 | 0.123 | 2.63 | 25.1 |
| 2.2 | 8.38 | 8.93 | 10.81 | -0.09 | -0.14 | 0.22 | 0.49 | 0.79 | 1.82 | 0.11 | -0.08 | 0.48 | 3.066 | 0.169 | 3.76 | 25.9 |
| 2.3 | 8.80 | 9.24 | 10.14 | 0.06 | -0.08 | -0.20 | 0.55 | 0.85 | 2.86 | -0.02 | -0.20 | 0.55 | 3.074 | 0.231 | 5.39 | 26.3 |
| 2.4 | 9.18 | 9.66 | 9.67 | 0.15 | 0.11 | -0.46 | 1.03 | 1.25 | 2.72 | 0.12 | 0.08 | 0.29 | 3.094 | 0.269 | 6.55 | 26.5 |
| 2.5 | 9.25 | 9.79 | 10.03 | 0.04 | -0.09 | -0.42 | 1.42 | 1.86 | 2.80 | 0.24 | 0.33 | -0.08 | 3.130 | 0.324 | 8.21 | 27.1 |
| 2.6 | 9.40 | 9.45 | 9.91 | -0.14 | -0.29 | -0.13 | 1.90 | 2.44 | 3.71 | 0.12 | 0.46 | -0.19 | 3.126 | 0.429 | 11.31 | 27.4 |
| 2.7 | 9.34 | 9.10 | 9.16 | 0.04 | -0.63 | -0.04 | 2.43 | 2.43 | 3.87 | 0.01 | 0.44 | 0.02 | 3.070 | 0.474 | 12.97 | 26.9 |
| 2.8 | 8.94 | 9.04 | 8.78 | -0.01 | -0.79 | -0.17 | 2.83 | 2.32 | 3.61 | 0.22 | 0.27 | -0.08 | 3.025 | 0.483 | 13.70 | 26.4 |
| 2.9 | 8.81 | 9.29 | 9.04 | -0.21 | -0.96 | 0.03 | 2.66 | 2.15 | 3.09 | 0.10 | 0.07 | -0.16 | 3.039 | 0.433 | 12.73 | 26.3 |
| 3.0 | 9.09 | 9.89 | 9.76 | -0.22 | -0.86 | 0.11 | 2.84 | 2.26 | 3.36 | -0.11 | -0.13 | 0.05 | 3.128 | 0.451 | 13.70 | 27.4 |
| 3.1 | 9.28 | 10.49 | 9.99 | -0.01 | -0.96 | -0.04 | 3.36 | 3.02 | 4.11 | -0.34 | -0.07 | 0.11 | 3.197 | 0.547 | 17.19 | 28.6 |
| 3.2 | 9.04 | 10.43 | 9.83 | 0.37 | -1.13 | -0.13 | 4.02 | 4.13 | 4.95 | -0.24 | -0.36 | 0.06 | 3.199 | 0.682 | 22.14 | 29.2 |
| 3.3 | 8.51 | 9.68 | 9.08 | 0.49 | -1.00 | -0.13 | 4.21 | 4.68 | 5.24 | 0.09 | -0.65 | -0.14 | 3.109 | 0.757 | 25.33 | 28.6 |
| 3.4 | 8.47 | 9.57 | 9.12 | 0.37 | -0.84 | 0.10 | 4.14 | 4.70 | 5.04 | 0.43 | -0.75 | -0.14 | 3.100 | 0.746 | 25.72 | 28.5 |
| 3.5 | 8.56 | 9.40 | 9.18 | 0.02 | -0.79 | 0.10 | 4.51 | 5.41 | 5.66 | 0.57 | -0.83 | -0.02 | 3.121 | 0.832 | 29.53 | 29.3 |
| 3.6 | 8.21 | 8.59 | 8.81 | -0.30 | -0.71 | 0.17 | 5.07 | 5.69 | 5.98 | 0.36 | -0.92 | 0.00 | 3.061 | 0.912 | 33.26 | 29.2 |
| 3.7 | 7.68 | 8.23 | 8.49 | -0.26 | -0.74 | 0.18 | 5.04 | 5.37 | 6.30 | 0.09 | -1.11 | 0.06 | 2.999 | 0.928 | 34.81 | 28.7 |
| 3.8 | 7.62 | 8.32 | 8.24 | -0.21 | -0.47 | 0.24 | 5.06 | 5.31 | 6.37 | -0.01 | -1.52 | 0.27 | 2.989 | 0.934 | 35.97 | 28.7 |
| 3.9 | 7.32 | 8.50 | 8.04 | -0.04 | 0.22 | -0.02 | 5.21 | 5.55 | 6.73 | -0.16 | -1.55 | 0.32 | 2.984 | 0.977 | 38.62 | 29.2 |
| 4.0 | 7.17 | 8.39 | 7.78 | 0.15 | 0.55 | -0.03 | 5.07 | 6.26 | 6.97 | 0.00 | -1.07 | 0.21 | 2.972 | 1.026 | 41.59 | 29.4 |
| 4.1 | 7.26 | 7.59 | 7.27 | 0.03 | 0.50 | 0.08 | 5.15 | 6.61 | 7.44 | 0.12 | -0.77 | 0.28 | 2.927 | 1.093 | 45.43 | 29.6 |
| 4.2 | 7.13 | 7.07 | 6.52 | 0.03 | 0.50 | -0.11 | 5.34 | 6.24 | 7.41 | -0.04 | -0.63 | 0.56 | 2.853 | 1.110 | 47.24 | 29.2 |
| 4.3 | 7.23 | 7.17 | 6.06 | 0.28 | 0.47 | -0.40 | 5.42 | 6.05 | 7.16 | -0.03 | -0.45 | 0.40 | 2.832 | 1.096 | 47.76 | 28.9 |
| 4.4 | 7.20 | 7.30 | 5.75 | 0.47 | 0.44 | -0.49 | 5.96 | 6.14 | 6.79 | 0.26 | -0.35 | 0.27 | 2.826 | 1.113 | 49.66 | 29.0 |
| 4.5 | 6.63 | 7.21 | 5.90 | 0.25 | 0.37 | -0.53 | 6.40 | 6.65 | 6.44 | 0.71 | -0.22 | 0.05 | 2.813 | 1.155 | 52.67 | 29.1 |
| 4.6 | 6.14 | 6.82 | 6.16 | -0.17 | 0.26 | -0.38 | 6.18 | 6.75 | 6.66 | 0.69 | -0.13 | -0.04 | 2.784 | 1.173 | 54.69 | 29.1 |
| 4.7 | 6.02 | 6.67 | 5.79 | -0.37 | 0.17 | -0.44 | 6.13 | 6.89 | 7.01 | 0.58 | -0.10 | 0.03 | 2.761 | 1.209 | 57.61 | 29.3 |
| 4.8 | 5.91 | 6.31 | 5.48 | -0.61 | 0.03 | -0.54 | 6.11 | 7.12 | 6.80 | 0.38 | -0.06 | -0.15 | 2.721 | 1.227 | 59.68 | 29.2 |
| 4.9 | 5.82 | 6.03 | 5.61 | -0.54 | -0.07 | -0.44 | 6.19 | 7.07 | 6.61 | 0.03 | -0.13 | -0.32 | 2.705 | 1.224 | 60.77 | 28.9 |
| 5.0 | 5.68 | 5.69 | 5.85 | -0.40 | -0.21 | -0.32 | 6.28 | 7.22 | 7.06 | 0.02 | -0.20 | -0.47 | 2.709 | 1.265 | 64.10 | 29.4 |
| 5.1 | 5.50 | 5.31 | 5.32 | -0.36 | -0.25 | 0.02 | 6.33 | 6.89 | 7.54 | -0.06 | -0.40 | -0.48 | 2.659 | 1.301 | 67.24 | 29.4 |
| 5.2 | 5.47 | 5.48 | 4.82 | -0.29 | -0.11 | 0.12 | 6.39 | 6.68 | 7.40 | -0.08 | -0.66 | -0.17 | 2.634 | 1.295 | 68.27 | 29.2 |
| 5.3 | 5.35 | 5.70 | 4.72 | -0.25 | 0.23 | -0.05 | 6.61 | 6.94 | 7.29 | -0.08 | -0.49 | -0.06 | 2.643 | 1.314 | 70.60 | 29.6 |
| 5.4 | 5.00 | 5.36 | 4.43 | -0.24 | 0.05 | -0.12 | 6.85 | 7.38 | 7.45 | -0.11 | -0.35 | -0.13 | 2.615 | 1.382 | 75.63 | 30.2 |
| 5.5 | 4.64 | 4.95 | 4.14 | -0.18 | 0.06 | -0.12 | 6.72 | 7.35 | 7.17 | -0.12 | -0.45 | -0.18 | 2.550 | 1.388 | 77.40 | 29.8 |
| 5.6 | 4.68 | 4.71 | 4.21 | -0.13 | 0.06 | -0.06 | 6.61 | 7.23 | 7.11 | -0.16 | -0.48 | -0.22 | 2.536 | 1.377 | 78.15 | 29.5 |
| 5.7 | 4.54 | 4.69 | 4.15 | 0.04 | 0.18 | -0.06 | 6.98 | 7.11 | 7.25 | 0.02 | -0.56 | -0.13 | 2.536 | 1.403 | 81.05 | 29.9 |
| 5.8 | 4.01 | 4.77 | 4.00 | -0.27 | 0.32 | -0.16 | 7.01 | 7.22 | 7.44 | 0.19 | -0.52 | -0.22 | 2.514 | 1.436 | 84.44 | 30.3 |
| 5.9 | 3.79 | 4.70 | 3.60 | -0.40 | 0.46 | -0.02 | 6.72 | 7.44 | 7.65 | -0.14 | -0.33 | -0.38 | 2.484 | 1.463 | 87.51 | 30.5 |
| 6.0 | 3.80 | 4.65 | 3.10 | -0.20 | 0.26 | 0.12 | 6.60 | 7.78 | 7.43 | -0.25 | -0.06 | -0.25 | 2.458 | 1.479 | 89.97 | 30.5 |
| 6.1 | 3.87 | 4.17 | 3.05 | -0.07 | -0.03 | 0.07 | 6.67 | 8.30 | 7.23 | -0.25 | -0.28 | -0.26 | 2.446 | 1.512 | 93.48 | 30.9 |
| 6.2 | 3.79 | 3.38 | 2.85 | 0.02 | 0.20 | 0.26 | 6.99 | 8.33 | 7.13 | -0.14 | -0.57 | -0.27 | 2.402 | 1.558 | 97.88 | 31.3 |
| 6.3 | 3.30 | 2.88 | 2.87 | 0.04 | 0.49 | 0.25 | 7.22 | 7.98 | 6.96 | -0.05 | -0.39 | -0.03 | 2.345 | 1.576 | 100.61 | 31.4 |
| 6.4 | 2.87 | 2.69 | 2.89 | -0.06 | 0.43 | 0.13 | 7.00 | 7.60 | 7.10 | 0.05 | -0.12 | -0.04 | 2.300 | 1.572 | 102.00 | 31.2 |
| 6.5 | 2.72 | 2.71 | 2.59 | -0.12 | 0.26 | 0.20 | 6.81 | 7.52 | 7.30 | 0.01 | -0.09 | -0.08 | 2.277 | 1.583 | 104.31 | 31.2 |
| 6.6 | 2.67 | 2.47 | 2.10 | -0.15 | 0.19 | 0.29 | 6.63 | 7.46 | 7.08 | -0.01 | -0.13 | 0.06 | 2.222 | 1.588 | 106.24 | 31.2 |
| 6.7 | 2.71 | 2.39 | 2.20 | -0.16 | 0.18 | 0.17 | 6.77 | 7.35 | 6.65 | -0.02 | -0.21 | 0.30 | 2.210 | 1.566 | 106.36 | 30.7 |
| 6.8 | 2.35 | 2.22 | 2.41 | -0.23 | 0.28 | -0.12 | 6.84 | 7.25 | 6.79 | -0.08 | -0.23 | 0.22 | 2.198 | 1.583 | 109.11 | 31.0 |
| 6.9 | 2.19 | 2.20 | 2.24 | -0.14 | 0.29 | -0.09 | 6.68 | 7.19 | 7.03 | -0.18 | -0.11 | 0.08 | 2.182 | 1.597 | 111.70 | 31.2 |
| 7.0 | 2.01 | 2.06 | 1.92 | -0.08 | 0.24 | -0.11 | 6.68 | 7.14 | 7.06 | -0.11 | -0.07 | 0.13 | 2.149 | 1.619 | 114.86 | 31.4 |
| 7.1 | 1.87 | 2.17 | 1.75 | -0.12 | 0.18 | -0.26 | 6.47 | 7.20 | 6.97 | -0.09 | -0.09 | 0.06 | 2.130 | 1.615 | 116.24 | 31.3 |
| 7.2 | 1.93 | 1.86 | 1.55 | -0.18 | 0.18 | -0.25 | 6.51 | 7.51 | 6.96 | -0.15 | -0.04 | -0.13 | 2.121 | 1.649 | 120.31 | 31.9 |
| 7.3 | 1.66 | 1.44 | 1.38 | -0.03 | -0.01 | -0.11 | 6.61 | 7.42 | 6.86 | -0.23 | -0.11 | -0.20 | 2.076 | 1.678 | 124.12 | 32.3 |
| 7.4 | 1.46 | 1.18 | 1.25 | 0.02 | 0.13 | -0.08 | 6.51 | 7.24 | 6.83 | -0.05 | -0.32 | -0.15 | 2.034 | 1.686 | 126.49 | 32.4 |
| 7.5 | 1.30 | 1.07 | 1.02 | -0.15 | 0.25 | -0.03 | 6.38 | 7.04 | 6.79 | -0.02 | -0.18 | -0.23 | 1.994 | 1.689 | 128.37 | 32.5 |
| 7.6 | 1.32 | 0.98 | 0.83 | -0.19 | 0.19 | 0.10 | 6.33 | 7.00 | 6.62 | -0.09 | -0.19 | -0.15 | 1.972 | 1.686 | 129.90 | 32.4 |
| 7.7 | 1.17 | 0.84 | 0.76 | -0.27 | 0.26 | 0.08 | 6.54 | 6.96 | 6.48 | -0.20 | -0.20 | -0.05 | 1.955 | 1.703 | 132.92 | 32.8 |
| 7.8 | 0.69 | 0.63 | 0.64 | -0.16 | 0.32 | 0.02 | 6.58 | 6.96 | 6.42 | -0.38 | -0.13 | 0.04 | 1.916 | 1.737 | 137.30 | 33.5 |
| 7.9 | 0.32 | 0.36 | 0.54 | 0.00 | 0.28 | -0.13 | 6.19 | 6.77 | 6.26 | -0.40 | -0.02 | 0.00 | 1.847 | 1.734 | 138.85 | 33.5 |
| 8.0 | 0.34 | 0.33 | 0.54 | 0.17 | 0.18 | -0.13 | 5.89 | 6.56 | 6.18 | -0.35 | 0.02 | -0.15 | 1.820 | 1.706 | 138.29 | 32.9 |
| 8.1 | 0.36 | 0.31 | 0.52 | 0.21 | 0.05 | -0.08 | 5.73 | 6.56 | 6.22 | -0.15 | -0.06 | -0.20 | 1.814 | 1.701 | 139.62 | 32.8 |
| 8.2 | 0.35 | 0.13 | 0.34 | 0.11 | 0.12 | 0.01 | 5.75 | 6.57 | 6.28 | -0.08 | -0.22 | -0.26 | 1.800 | 1.722 | 143.11 | 33.3 |
| 8.3 | 0.18 | -0.05 | 0.19 | 0.06 | 0.25 | 0.13 | 5.70 | 6.55 | 6.21 | -0.12 | -0.16 | -0.21 | 1.769 | 1.739 | 146.33 | 33.8 |
| 8.4 | 0.01 | -0.33 | -0.02 | 0.11 | 0.19 | 0.13 | 5.58 | 6.45 | 6.25 | -0.15 | -0.06 | -0.11 | 1.730 | 1.762 | 149.97 | 34.4 |
| 8.5 | -0.08 | -0.55 | -0.36 | 0.14 | 0.12 | 0.12 | 5.41 | 6.26 | 6.07 | -0.07 | -0.16 | -0.11 | 1.672 | 1.768 | 152.32 | 34.8 |
| 8.6 | -0.13 | -0.73 | -0.41 | 0.06 | 0.23 | 0.15 | 5.32 | 6.05 | 5.75 | -0.04 | -0.23 | -0.05 | 1.628 | 1.753 | 152.78 | 34.7 |
| 8.7 | -0.28 | -0.84 | -0.35 | 0.07 | 0.32 | 0.07 | 5.20 | 5.74 | 5.68 | -0.10 | -0.16 | 0.00 | 1.592 | 1.740 | 153.40 | 34.6 |
| 8.8 | -0.37 | -0.78 | -0.48 | 0.11 | 0.29 | 0.05 | 5.00 | 5.54 | 5.68 | -0.07 | -0.05 | -0.08 | 1.564 | 1.729 | 154.21 | 34.6 |
| 8.9 | -0.34 | -0.78 | -0.59 | 0.11 | 0.22 | 0.12 | 4.78 | 5.46 | 5.57 | -0.04 | -0.11 | -0.05 | 1.538 | 1.713 | 154.50 | 34.3 |
| 9.0 | -0.26 | -0.80 | -0.71 | 0.11 | 0.34 | 0.07 | 4.73 | 5.38 | 5.55 | 0.03 | -0.11 | -0.01 | 1.527 | 1.709 | 155.91 | 34.3 |
| 9.1 | -0.29 | -0.90 | -0.95 | 0.00 | 0.32 | 0.07 | 4.73 | 5.33 | 5.46 | 0.05 | 0.00 | -0.06 | 1.501 | 1.722 | 158.84 | 34.8 |
| 9.2 | -0.43 | -1.00 | -1.13 | -0.05 | 0.24 | 0.12 | 4.70 | 5.20 | 5.19 | -0.03 | 0.01 | -0.02 | 1.458 | 1.725 | 160.89 | 35.3 |
| 9.3 | -0.51 | -1.05 | -1.15 | 0.00 | 0.26 | 0.09 | 4.48 | 5.07 | 4.98 | -0.10 | -0.06 | 0.00 | 1.419 | 1.707 | 160.92 | 35.2 |
| 9.4 | -0.43 | -1.09 | -1.19 | 0.06 | 0.32 | 0.11 | 4.40 | 4.98 | 4.80 | -0.05 | 0.00 | 0.04 | 1.398 | 1.690 | 161.05 | 35.0 |
| 9.5 | -0.46 | -1.14 | -1.17 | 0.00 | 0.30 | 0.05 | 4.41 | 4.91 | 4.65 | -0.03 | 0.04 | 0.09 | 1.383 | 1.684 | 162.13 | 35.0 |
| 9.6 | -0.58 | -1.28 | -1.22 | 0.02 | 0.29 | -0.02 | 4.39 | 4.87 | 4.58 | -0.08 | 0.10 | 0.06 | 1.360 | 1.696 | 165.03 | 35.6 |
| 9.7 | -0.73 | -1.44 | -1.27 | 0.04 | 0.21 | -0.02 | 4.26 | 4.67 | 4.41 | -0.07 | 0.11 | 0.01 | 1.312 | 1.694 | 166.57 | 36.1 |
| 9.8 | -0.80 | -1.48 | -1.27 | 0.05 | 0.22 | -0.01 | 4.04 | 4.45 | 4.27 | -0.06 | 0.09 | 0.02 | 1.271 | 1.673 | 166.17 | 36.1 |
| 9.9 | -0.73 | -1.47 | -1.28 | 0.05 | 0.20 | -0.08 | 3.84 | 4.30 | 4.17 | -0.05 | 0.11 | 0.03 | 1.246 | 1.647 | 165.22 | 35.7 |
| 10.0 | -0.62 | -1.47 | -1.30 | 0.06 | 0.18 | -0.09 | 3.76 | 4.16 | 4.06 | -0.04 | 0.13 | -0.08 | 1.229 | 1.625 | 164.69 | 35.4 |
| 10.1 | -0.54 | -1.41 | -1.30 | 0.07 | 0.09 | -0.02 | 3.78 | 4.10 | 3.94 | -0.01 | 0.11 | -0.10 | 1.225 | 1.608 | 164.58 | 35.0 |
| 10.2 | -0.59 | -1.53 | -1.30 | 0.03 | 0.15 | -0.01 | 3.84 | 4.11 | 3.85 | 0.04 | 0.03 | -0.12 | 1.216 | 1.618 | 167.28 | 35.4 |
| 10.3 | -0.70 | -1.72 | -1.30 | -0.06 | 0.18 | 0.07 | 3.84 | 3.90 | 3.76 | 0.01 | 0.13 | -0.13 | 1.181 | 1.623 | 169.39 | 36.2 |
| 10.4 | -0.86 | -1.69 | -1.32 | -0.06 | 0.07 | 0.09 | 3.74 | 3.62 | 3.70 | -0.09 | 0.12 | -0.05 | 1.144 | 1.612 | 169.88 | 36.5 |
| 10.5 | -0.92 | -1.61 | -1.35 | 0.01 | 0.09 | 0.05 | 3.53 | 3.46 | 3.62 | -0.12 | 0.05 | -0.04 | 1.112 | 1.590 | 169.23 | 36.4 |
| 10.6 | -0.83 | -1.51 | -1.40 | 0.07 | 0.11 | 0.06 | 3.37 | 3.37 | 3.51 | -0.09 | 0.07 | -0.07 | 1.093 | 1.563 | 167.88 | 35.9 |
| 10.7 | -0.76 | -1.50 | -1.39 | 0.05 | 0.09 | 0.08 | 3.37 | 3.37 | 3.38 | -0.02 | 0.07 | -0.06 | 1.088 | 1.550 | 168.05 | 35.7 |
| 10.8 | -0.82 | -1.55 | -1.41 | -0.02 | 0.08 | 0.09 | 3.34 | 3.23 | 3.31 | -0.03 | 0.06 | -0.04 | 1.065 | 1.548 | 169.44 | 36.1 |
| 10.9 | -0.84 | -1.47 | -1.41 | -0.02 | 0.09 | 0.11 | 3.25 | 3.14 | 3.18 | -0.11 | 0.04 | -0.01 | 1.044 | 1.527 | 168.66 | 35.9 |
| 11.0 | -0.83 | -1.49 | -1.40 | 0.04 | 0.10 | 0.07 | 3.16 | 3.14 | 3.09 | -0.14 | 0.04 | 0.04 | 1.031 | 1.517 | 169.17 | 35.9 |
| 11.1 | -0.77 | -1.57 | -1.36 | 0.10 | 0.09 | 0.02 | 3.13 | 3.03 | 3.00 | -0.12 | 0.04 | 0.02 | 1.014 | 1.505 | 169.28 | 35.9 |
| 11.2 | -0.79 | -1.56 | -1.36 | 0.11 | 0.11 | 0.02 | 3.13 | 2.87 | 2.96 | -0.06 | 0.03 | 0.00 | 0.999 | 1.495 | 169.69 | 36.0 |
| 11.3 | -0.83 | -1.52 | -1.41 | 0.09 | 0.14 | 0.02 | 3.17 | 2.78 | 2.89 | -0.04 | 0.06 | -0.02 | 0.987 | 1.492 | 170.94 | 36.3 |
| 11.4 | -1.02 | -1.48 | -1.46 | 0.08 | 0.10 | 0.03 | 3.11 | 2.71 | 2.73 | -0.07 | 0.10 | -0.03 | 0.954 | 1.494 | 172.57 | 37.2 |
| 11.5 | -1.06 | -1.49 | -1.36 | 0.12 | 0.07 | 0.04 | 2.86 | 2.64 | 2.58 | -0.04 | 0.06 | -0.03 | 0.919 | 1.465 | 170.78 | 37.0 |
| 11.6 | -0.94 | -1.48 | -1.29 | 0.08 | 0.10 | 0.04 | 2.78 | 2.54 | 2.55 | 0.00 | 0.06 | -0.02 | 0.912 | 1.438 | 169.02 | 36.4 |
| 11.7 | -0.93 | -1.46 | -1.26 | 0.08 | 0.10 | 0.01 | 2.82 | 2.46 | 2.52 | -0.03 | 0.10 | -0.04 | 0.910 | 1.429 | 169.50 | 36.3 |
| 12.0 | -1.06 | -1.39 | -1.22 | 0.06 | 0.04 | 0.10 | 2.51 | 2.13 | 2.31 | -0.05 | 0.05 | 0.00 | 0.836 | 1.385 | 168.51 | 37.0 |
| 12.5 | -0.92 | -1.20 | -1.10 | 0.07 | 0.04 | 0.02 | 2.18 | 1.89 | 2.01 | 0.01 | 0.08 | 0.01 | 0.782 | 1.297 | 164.33 | 35.8 |
| 13.0 | -0.84 | -1.01 | -1.00 | 0.06 | 0.02 | 0.12 | 1.93 | 1.66 | 1.79 | 0.02 | 0.05 | 0.03 | 0.735 | 1.221 | 160.85 | 34.8 |
| 13.5 | -0.75 | -0.87 | -0.95 | 0.06 | 0.02 | 0.04 | 1.74 | 1.49 | 1.60 | 0.04 | 0.03 | 0.06 | 0.696 | 1.159 | 158.53 | 34.2 |
| 14.0 | -0.63 | -0.74 | -0.84 | 0.02 | 0.05 | 0.00 | 1.56 | 1.32 | 1.47 | 0.04 | 0.02 | 0.03 | 0.666 | 1.086 | 154.15 | 32.8 |
| 14.5 | -0.60 | -0.66 | -0.76 | 0.04 | 0.05 | 0.02 | 1.41 | 1.21 | 1.29 | 0.04 | 0.01 | 0.03 | 0.631 | 1.034 | 151.93 | 32.5 |
| 15.0 | -0.52 | -0.52 | -0.63 | 0.04 | 0.04 | -0.01 | 1.26 | 1.09 | 1.12 | 0.02 | 0.03 | 0.03 | 0.603 | 0.960 | 145.93 | 31.1 |
| 15.5 | -0.40 | -0.42 | -0.49 | 0.01 | 0.05 | 0.01 | 1.10 | 1.02 | 1.01 | 0.05 | 0.04 | 0.03 | 0.591 | 0.885 | 139.07 | 28.8 |
| 16.0 | -0.33 | -0.33 | -0.45 | 0.01 | 0.02 | 0.01 | 1.08 | 0.99 | 0.93 | 0.03 | 0.05 | 0.01 | 0.591 | 0.847 | 137.37 | 27.4 |
| 16.5 | -0.27 | -0.27 | -0.34 | -0.01 | 0.03 | -0.03 | 1.01 | 0.92 | 0.86 | 0.02 | 0.05 | 0.01 | 0.585 | 0.796 | 133.15 | 25.8 |
| 17.0 | -0.23 | -0.25 | -0.26 | 0.01 | 0.01 | 0.01 | 0.95 | 0.88 | 0.83 | 0.00 | 0.04 | -0.01 | 0.579 | 0.764 | 131.68 | 24.8 |
| 17.5 | -0.20 | -0.22 | -0.20 | -0.01 | 0.01 | 0.01 | 0.90 | 0.81 | 0.77 | 0.01 | 0.02 | -0.01 | 0.568 | 0.727 | 128.91 | 24.0 |
| 18.0 | -0.14 | -0.14 | -0.13 | 0.00 | 0.01 | 0.02 | 0.84 | 0.75 | 0.74 | 0.01 | 0.03 | -0.01 | 0.569 | 0.681 | 124.24 | 22.2 |
| 18.5 | -0.13 | -0.11 | -0.09 | -0.01 | 0.01 | 0.01 | 0.79 | 0.71 | 0.69 | 0.01 | 0.04 | 0.01 | 0.561 | 0.650 | 121.81 | 21.6 |
| 19.0 | -0.09 | -0.08 | -0.06 | -0.01 | 0.00 | 0.01 | 0.73 | 0.68 | 0.66 | 0.01 | 0.04 | 0.01 | 0.557 | 0.622 | 119.69 | 20.8 |
| 19.5 | -0.05 | -0.04 | -0.01 | -0.01 | -0.01 | 0.01 | 0.69 | 0.63 | 0.63 | 0.00 | 0.02 | 0.01 | 0.555 | 0.586 | 115.90 | 19.6 |
| 20.0 | -0.02 | -0.02 | 0.00 | -0.01 | 0.00 | 0.01 | 0.65 | 0.61 | 0.60 | 0.01 | 0.03 | 0.01 | 0.553 | 0.561 | 113.81 | 18.9 |
| 20.5 | 0.01 | 0.02 | 0.04 | -0.01 | 0.00 | -0.01 | 0.62 | 0.57 | 0.57 | 0.00 | 0.02 | 0.02 | 0.553 | 0.531 | 110.30 | 17.9 |
| 21.0 | 0.03 | 0.05 | 0.06 | -0.01 | 0.00 | 0.00 | 0.57 | 0.54 | 0.54 | 0.00 | 0.01 | 0.01 | 0.549 | 0.501 | 106.71 | 17.2 |
| 21.5 | 0.07 | 0.07 | 0.07 | -0.01 | 0.00 | 0.00 | 0.53 | 0.51 | 0.53 | 0.00 | 0.01 | 0.01 | 0.546 | 0.479 | 104.39 | 16.7 |
| 22.0 | 0.09 | 0.08 | 0.10 | 0.00 | 0.01 | 0.00 | 0.52 | 0.49 | 0.49 | 0.00 | 0.02 | 0.01 | 0.547 | 0.456 | 101.73 | 15.9 |
| 22.5 | 0.11 | 0.10 | 0.12 | 0.00 | 0.01 | 0.00 | 0.50 | 0.46 | 0.47 | 0.01 | 0.02 | 0.01 | 0.548 | 0.437 | 99.57 | 15.3 |

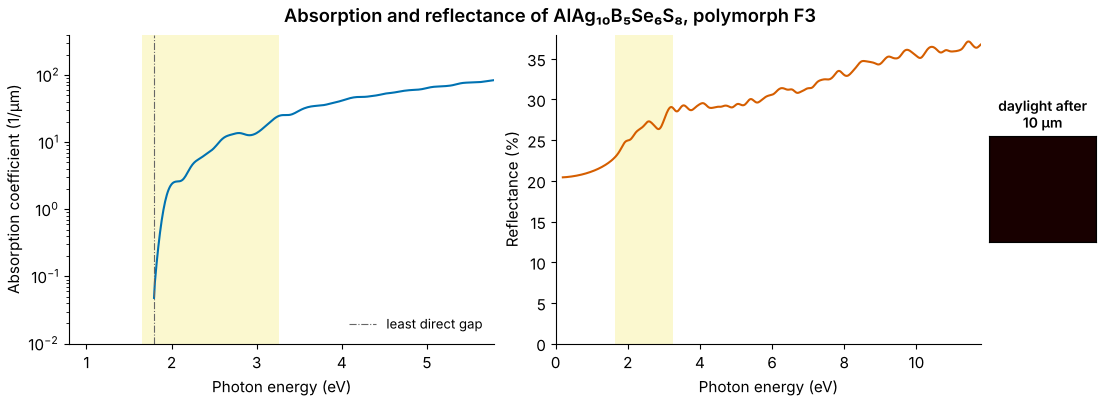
The absorption coefficient of the mean permittivity (left), and the reflectance face on as a mean over polarisations, smoothed by 0.05 eV (middle), moved up by 0.56 eV to HSE06's gap. Yellow marks the visible range. The square is the colour of daylight after 10 µm of the crystal, with no loss to reflection.

Daylight that has passed 10 µm of the crystal has the CIELAB coordinates L* 1, a* 9, b* 2, which is black. With no shift it has L* 0, a* 0, b* 0, which is black. Daylight and the eye are the CIE's standards, D65 and the observer of 1931.

These are the most prominent peaks of the mean ε₂ between bands below 12 eV, after smoothing by 0.1 eV. The shares are those of the transitions within 0.25 eV of each, by the shells on which they start and end.

| Energy (eV) | ε₂ | Largest shares |
| --- | --- | --- |
| 6.20 | 7.41 | Ag d → B p 10%, Ag d → Se p 9% and Ag d → Ag s 8% |

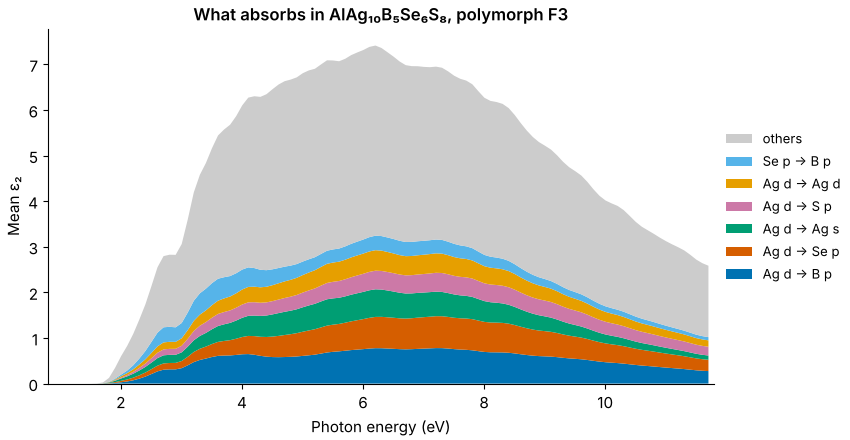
The mean ε₂, moved up by 0.56 eV to HSE06's gap, smoothed by 0.1 eV and split by the shells on which its transitions start and end. The shares are those at the coarser mesh's points, by the states' weights in the atoms' spheres.

#### Energy loss and films

A fast electron loses energy in proportion to −Im(1/ε), which peaks at a plasmon, where ε₁ passes through zero. A peak at which ε₁ stays far from zero comes from transitions between bands, and the main plasmon can lie above the range shown. Local fields, which are left out, move such peaks, and transitions above 30 eV count here only by their static part. The curve is highest near the end of its range, and isn't reliable there, since local fields can damp such a rise strongly and the calculated bands are running out.

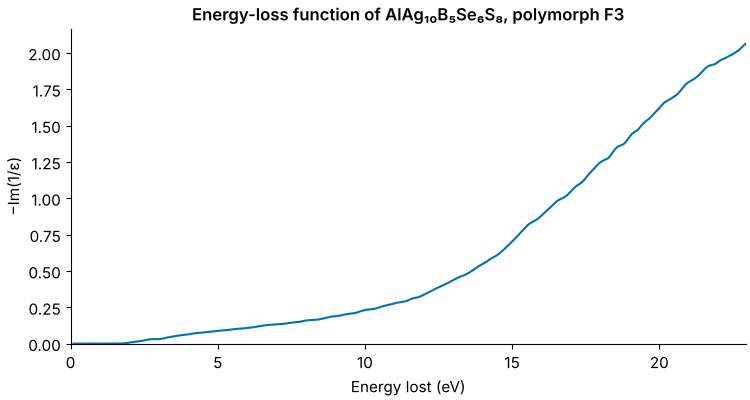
The loss function of the mean permittivity, as fast electrons would see it at small angles, moved up by 0.56 eV to HSE06's gap, smoothed by 0.1 eV.

A free-standing film of thickness d passes the share |(1 − r²) e^(iδ) / (1 − r² e^(2iδ))|² of the light, with r = (√ε − 1)/(√ε + 1) and δ = 2π √ε d/λ. The table gives it in %, for the mean permittivity.

| Wavelength (nm) | 50 nm | 200 nm | 1000 nm |
| --- | --- | --- | --- |
| 193 | 0.4 | 0.0 | 0.0 |
| 248 | 2.5 | 0.0 | 0.0 |
| 355 | 14.1 | 0.2 | 0.0 |
| 405 | 26.6 | 2.4 | 0.0 |
| 486 | 27.8 | 7.2 | 0.0 |
| 589 | 33.1 | 44.6 | 4.0 |
| 656 | 36.0 | 56.0 | 32.3 |
| 1064 | 58.0 | 99.1 | 82.9 |
| 1550 | 73.7 | 52.5 | 43.2 |
| 2500 | 87.7 | 44.7 | 83.1 |

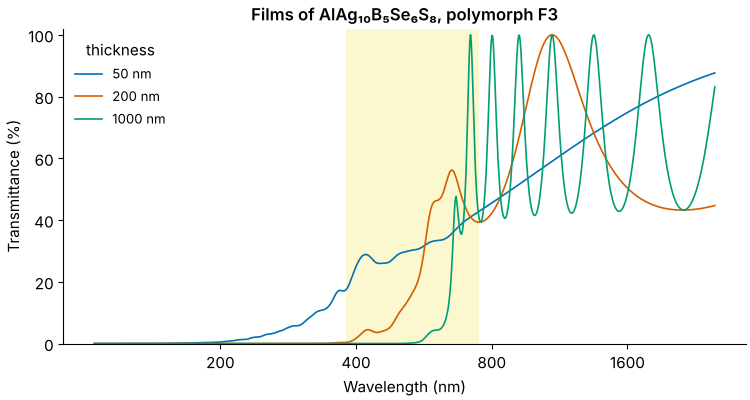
The transmittance of free-standing films of fine grains, with their interference fringes, moved up by 0.56 eV to HSE06's gap. Yellow marks the visible range.

#### Refractive index

Under the gap the principal indices are the roots of the tensor's eigenvalues, and the birefringence is the greatest less the least. The lattice's part, which lowers the index in the infrared, is left out.

| Wavelength (nm) | Least | Middle | Greatest | Mean | Birefringence |
| --- | --- | --- | --- | --- | --- |
| 1064 | 2.618 | 2.722 | 2.836 | 2.726 | 0.217 |
| 1550 | 2.581 | 2.681 | 2.783 | 2.682 | 0.201 |
| 2500 | 2.563 | 2.661 | 2.757 | 2.660 | 0.194 |
| 5000 | 2.554 | 2.652 | 2.746 | 2.651 | 0.191 |

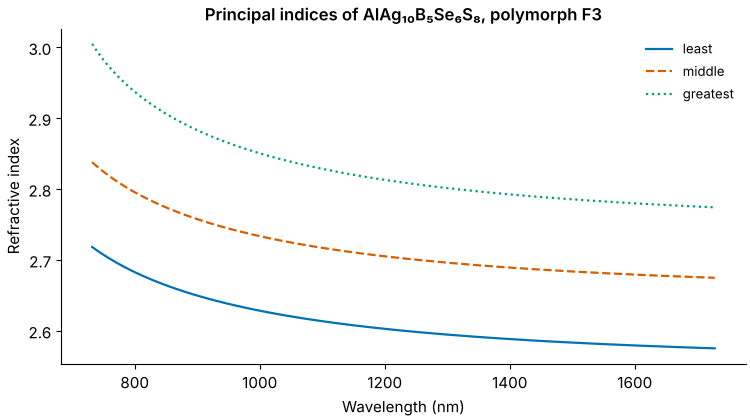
The three principal refractive indices where the crystal doesn't absorb by direct transitions, moved up by 0.56 eV to HSE06's gap. The lattice's part is left out.

Up to 1.35 eV the mean permittivity fits Sellmeier's form n² = 4.4237 + 2.5923 λ²/(λ² − 0.15809), with λ in µm, and misses by 3.0e-04 as a root mean square. From it come the group index, n − λ dn/dλ, and the dispersion of the group velocity, λ³/(2πc²) d²n/dλ². The lattice's part, which turns the dispersion negative in the infrared, is left out.

| Wavelength (nm) | Index | Group index | Dispersion (fs²/mm) |
| --- | --- | --- | --- |
| 1064 | 2.727 | 2.906 | 1211 |
| 1550 | 2.683 | 2.756 | 651 |
| 2500 | 2.661 | 2.687 | 355 |

#### Excitons

The gap is indirect, so this is the exciton between the two band edges, and not the one that light makes directly. The band structure's run gave the edges' curvatures along x, y and z, as inverse masses in units of the free electron's: 0.850, 1.008, 1.344 for holes and 3.076, 3.433, 4.472 for electrons. Their means are 1.067 and 3.660, so the reduced mass is μ = 1/(1.067 + 3.660) = 0.212. With the electronic permittivity ε = 7.02, the hydrogen model binds an exciton by 13.606 eV × μ/ε² = 58 meV, at a radius of 0.529 Å × ε/μ = 17.6 Å. The model leaves out the masses' anisotropy, and the lattice's own screening, which would lower the binding. kT at 300 K is 25.9 meV.

#### As a solar absorber

A film of thickness d with a mirror behind it absorbs the share 1 − exp(−2αd) of each energy in the standard spectrum AM1.5G (ASTM G173, 1000 W/m²), which gives its short-circuit current J. Its dark current is taken as the emission of a perfect absorber with its gap of 1.6010 eV, without spin–orbit coupling, at 300 K: J₀ = 2πq (kT)³ (x² + 2x + 2) exp(−x)/(h³c²) = 1.38e-21 mA/cm², with q the electron's charge and x the gap over kT. So a weak edge lowers the current, and isn't allowed to raise the open-circuit voltage, V = kT ln(J/J₀ + 1)/q. The efficiency is the greatest power on the diode's curve, J × V × the fill factor, over the sunlight's. All the sunlight above the gap would give 25.4 mA/cm² and 30.5%, which is Shockley and Queisser's limit. Defects, reflection and transport are left out.

| Thickness (nm) | J (mA/cm²) | Share of the light above the gap (%) | V (V) | Fill factor | Efficiency (%) |
| --- | --- | --- | --- | --- | --- |
| 50 | 8.03 | 32 | 1.296 | 0.904 | 9.4 |
| 100 | 11.31 | 44 | 1.304 | 0.904 | 13.3 |
| 200 | 14.26 | 56 | 1.310 | 0.904 | 16.9 |
| 500 | 16.99 | 67 | 1.315 | 0.905 | 20.2 |
| 1000 | 18.11 | 71 | 1.317 | 0.905 | 21.6 |
| 2000 | 18.80 | 74 | 1.318 | 0.905 | 22.4 |
| 5000 | 19.40 | 76 | 1.318 | 0.905 | 23.1 |

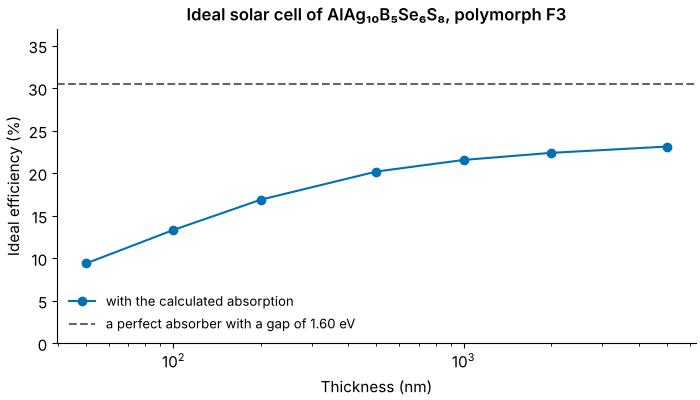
An ideal solar cell's efficiency against the film's thickness, with two passes of the light and a perfect absorber's dark current.

#### Error bars

Each value was found again from the coarser mesh's spectrum, and with the gap raised by its own error bar. Its error bar is the root of the sum of the two changes' squares. That covers the sampling of the Brillouin zone alone. The last column has each value with r²SCAN+rVV10's own gap, and so shows how much it hangs on the functional. Neither covers excitons, local fields or the lattice's motion.

|  | Finer mesh | Coarser mesh | Gap raised by its error bar | ± | With no shift |
| --- | --- | --- | --- | --- | --- |
| Mean electronic permittivity after the shift | 7.016 | 6.982 | 7.013 | 0.033 | 7.749 |
| Least principal permittivity | 6.511 | 6.499 | 6.509 | 0.012 | 7.149 |
| Greatest principal permittivity | 7.518 | 7.460 | 7.516 | 0.058 | 8.366 |
| Mean index at 1064 nm | 2.7255 | 2.7167 | 2.7249 | 0.0088 | – |
| Birefringence at 1064 nm without local fields | 0.2173 | 0.2043 | 0.2171 | 0.0130 | – |
| Energy at which absorption first reaches 1 per µm (eV) | 1.905 | 2.026 | 1.908 | 0.121 | 1.376 |
| Absorption 0.5 eV above the least direct gap (1/µm) | 5.32 | 4.28 | 5.33 | 1.04 | 3.97 |
| Absorption 1 eV above the least direct gap (1/µm) | 13.70 | 12.91 | 13.72 | 0.79 | 10.82 |
| Ideal solar efficiency of a 500 nm film (%) | 20.20 | 16.96 | 20.17 | 3.24 | 22.75 |
| Ideal solar efficiency of a 2 µm film (%) | 22.40 | 18.61 | 22.36 | 3.79 | 25.03 |
| Solar limit of a perfect absorber with the same gap (%) | 30.51 | 30.51 | 30.47 | 0.03 | 31.86 |
| Reflectance at 589 nm (%) | 25.14 | 25.84 | 25.12 | 0.70 | 27.65 |

The error bar of HSE06's gaps is the 0.0021 eV between its two meshes, and covers the mesh alone.

#### Limits

The least gap is 0.19 eV under the least direct one, and absorption between the two, which needs a phonon, is left out.

The shift rests on HSE06. Another hybrid can give another gap, which the error bars don't cover.

Local fields differ between the axes, so they can change the birefringence by far more than its error bar here. A self-consistent response to a field includes them, and this spectrum doesn't.

Gaussians at a few k-points give the absorption just above the edge as separate bumps, and what they spill under the least direct gap is cut from ε₂ but kept in ε₁. So the onset and any thin film's efficiency are rough.





Further known sources of error: the limited number of empty bands.

## Carrier masses of AlAg10B5Se6S8 (F3)

The bands are VASP's, in r²SCAN, with a Hubbard U where the polymorph has one.

The values are those of one ordering, F3-1, which stands for 85% of the polymorph at 300 K. The other orderings are left out, and so is the scattering by disorder.

### The bands

The cell, in Å, is the one relaxed in r²SCAN+rVV10, with 30 atoms. Tensors below are in its Cartesian frame, directions in square brackets are the nearest short multiples of its vectors, within 8°, and k-points are fractions of its reciprocal vectors.

```
    7.2530     0.0525    -0.0365
    1.8256     7.9993     0.0464
    0.3884     4.1031    10.1670
```

The density was found in r²SCAN without spin–orbit coupling, in VASP, with plane waves to 500 eV on a 4×4×3 mesh. rVV10, which serves the forces, is left out.

VASP printed these iterations, with the energy, its change and the residuals:

```
       N       E                     dE             d eps       ncg     rms          rms(c)
DAV:   1    -0.395343130264E+03   -0.39534E+03   -0.83623E+00 13552   0.155E+01    0.394E+00
DAV:   2    -0.395137789381E+03    0.20534E+00   -0.88840E-01 13520   0.925E+00    0.247E+00
DAV:   3    -0.395149025077E+03   -0.11236E-01   -0.25595E-01 14672   0.201E+00    0.135E+00
DAV:   4    -0.395150486834E+03   -0.14618E-02   -0.67938E-02 13488   0.249E+00    0.591E-01
DAV:   5    -0.395148845348E+03    0.16415E-02   -0.19396E-02 13104   0.141E+00    0.105E-01
DAV:   6    -0.395148781366E+03    0.63982E-04   -0.18376E-03 13120   0.346E-01    0.763E-02
DAV:   7    -0.395148781136E+03    0.23013E-06   -0.12577E-04  7128   0.674E-02    0.373E-02
DAV:   8    -0.395148785567E+03   -0.44308E-05   -0.83619E-05  5624   0.586E-02    0.128E-02
DAV:   9    -0.395148793091E+03   -0.75245E-05   -0.53627E-05  5616   0.647E-02    0.578E-03
DAV:  10    -0.395148798972E+03   -0.58804E-05   -0.37148E-05  5616   0.387E-02
   1 F= -.39514880E+03 E0= -.39514880E+03  d E =-.221123E-14
```

Transport needs the bands' slopes within a few kT of each edge, which a uniform mesh smooths over where a valley is narrow. So the levels were found on a 6×6×4 mesh, and its spacing was then halved, up to three times, wherever a band bends sharply near an edge. That gave 179 distinct k-points, 76 of them on the uniform mesh. 9 valence and 3 conduction bands come within 1.2 eV of the edges, and BoltzTraP2 fitted each by a Fourier series that reaches 164 Å in real space. The density, the levels and the fit took 3161 s on 16 CPUs (AMD EPYC).

These are the levels in eV that VASP returned at the 160 k-points that come nearest to either edge, with the nearest first. V1 is the highest valence level and C1 the lowest conduction level.

| k | V3 | V2 | V1 | C1 | C2 | C3 |
| --- | --- | --- | --- | --- | --- | --- |
| (0, 0, 0.5) | 3.8935 | 3.9195 | 4.2858 | 5.9432 | 6.1344 | 6.5404 |
| (0, 0, 0) | 3.8951 | 4.0345 | 4.0929 | 5.3613 | 6.2461 | 6.5394 |
| (0.083, 0, 0.5) | 3.8872 | 3.9152 | 4.2716 | 5.9493 | 6.1180 | 6.5358 |
| (0.042, 0, 0) | 3.8936 | 4.0296 | 4.0954 | 5.3774 | 6.2404 | 6.5440 |
| (0, 0.042, 0) | 3.8899 | 4.0305 | 4.0908 | 5.3789 | 6.2458 | 6.5316 |
| (0, 0.083, 0.5) | 3.8806 | 3.9247 | 4.2670 | 5.9511 | 6.1293 | 6.4818 |
| (0, 0.042, 0.062) | 3.8882 | 4.0265 | 4.0926 | 5.3851 | 6.2397 | 6.5219 |
| (0, 0, 0.062) | 3.8888 | 4.0329 | 4.0941 | 5.3867 | 6.2346 | 6.5372 |
| (0.042, 0.042, 0) | 3.8883 | 4.0215 | 4.0886 | 5.3880 | 6.2389 | 6.5460 |
| (0.042, 0.042, 0.062) | 3.8785 | 4.0322 | 4.0950 | 5.3887 | 6.2420 | 6.5204 |
| (0.083, −0.083, 0.5) | 3.8805 | 3.9308 | 4.2571 | 5.9758 | 6.1033 | 6.5426 |
| (0, 0, 0.375) | 3.8829 | 3.9258 | 4.2561 | 5.8689 | 6.1362 | 6.4620 |
| (0, 0.083, −0.375) | 3.8820 | 3.9334 | 4.2544 | 5.9180 | 6.1542 | 6.5150 |
| (0.083, −0.083, 0.375) | 3.9048 | 3.9448 | 4.2535 | 5.9293 | 6.1470 | 6.4869 |
| (0.083, 0, 0.375) | 3.8775 | 3.9525 | 4.2522 | 5.8622 | 6.1499 | 6.4381 |
| (0.042, 0, 0.062) | 3.8799 | 4.0417 | 4.1010 | 5.3969 | 6.2386 | 6.5246 |
| (0.083, 0.083, 0.5) | 3.8645 | 3.9170 | 4.2486 | 5.9371 | 6.1277 | 6.4850 |
| (0.042, −0.042, 0) | 3.8885 | 4.0284 | 4.0986 | 5.4014 | 6.2413 | 6.5258 |
| (0.042, 0, −0.062) | 3.8950 | 4.0171 | 4.0891 | 5.4077 | 6.2212 | 6.5555 |
| (0.042, −0.042, −0.062) | 3.8950 | 4.0133 | 4.0936 | 5.4126 | 6.2263 | 6.5326 |
| (0.167, 0, 0.5) | 3.8843 | 3.8990 | 4.2322 | 5.9647 | 6.0928 | 6.5307 |
| (0.083, 0, −0.375) | 3.8695 | 3.9097 | 4.2321 | 5.9061 | 6.1034 | 6.4999 |
| (0, 0.083, 0.062) | 3.8778 | 4.0120 | 4.0886 | 5.4172 | 6.2449 | 6.4986 |
| (0.083, 0.083, −0.375) | 3.8698 | 3.8901 | 4.2271 | 5.9311 | 6.1352 | 6.5319 |
| (0.083, −0.167, 0.375) | 3.8892 | 3.9550 | 4.2255 | 5.9928 | 6.1452 | 6.5339 |
| (0.167, 0, 0.375) | 3.8671 | 3.9517 | 4.2254 | 5.9009 | 6.1229 | 6.4549 |
| (0, 0.042, −0.062) | 3.8794 | 4.0313 | 4.0922 | 5.4215 | 6.2301 | 6.5378 |
| (0.083, 0.042, 0.062) | 3.8674 | 4.0280 | 4.1027 | 5.4227 | 6.2322 | 6.5304 |
| (0.083, 0, 0) | 3.8898 | 4.0181 | 4.1011 | 5.4233 | 6.2248 | 6.5543 |
| (0, 0.167, −0.375) | 3.8595 | 3.9458 | 4.2227 | 5.9698 | 6.1606 | 6.5428 |
| (0, 0.083, 0.375) | 3.8687 | 3.9198 | 4.2224 | 5.8392 | 6.1210 | 6.4313 |
| (0.167, −0.083, 0.375) | 3.9103 | 3.9267 | 4.2224 | 5.9697 | 6.1148 | 6.4886 |
| (0.083, 0.042, 0) | 3.8850 | 4.0050 | 4.0916 | 5.4270 | 6.2238 | 6.5620 |
| (0, 0.083, 0) | 3.8763 | 4.0190 | 4.0854 | 5.4288 | 6.2450 | 6.5127 |
| (0, 0.167, 0.5) | 3.8377 | 3.9352 | 4.2174 | 5.9746 | 6.1290 | 6.4403 |
| (0.083, −0.167, 0.5) | 3.8427 | 3.9414 | 4.2171 | 6.0099 | 6.1066 | 6.5018 |
| (0.042, 0.083, 0) | 3.8740 | 4.0055 | 4.0799 | 5.4309 | 6.2371 | 6.5344 |
| (0.167, −0.083, 0.5) | 3.8630 | 3.9415 | 4.2146 | 5.9948 | 6.0859 | 6.5551 |
| (0.167, 0.083, 0.5) | 3.8376 | 3.9075 | 4.2140 | 5.9417 | 6.1069 | 6.5125 |
| (0.083, 0, 0.062) | 3.8694 | 4.0415 | 4.1101 | 5.4370 | 6.2300 | 6.5236 |
| (0.042, −0.042, 0.062) | 3.8720 | 4.0408 | 4.1038 | 5.4377 | 6.2345 | 6.5161 |
| (0.083, −0.083, −0.375) | 3.8537 | 3.9246 | 4.2069 | 5.8989 | 6.0815 | 6.4856 |
| (0.042, −0.083, −0.062) | 3.8850 | 4.0024 | 4.0949 | 5.4497 | 6.2327 | 6.5013 |
| (0.083, −0.042, 0) | 3.8845 | 4.0198 | 4.1082 | 5.4522 | 6.2254 | 6.5295 |
| (0, 0.083, 0.125) | 3.8701 | 4.0032 | 4.0936 | 5.4523 | 6.2227 | 6.4886 |
| (0.083, 0, −0.062) | 3.8992 | 3.9994 | 4.0855 | 5.4560 | 6.2029 | 6.5655 |
| (0.042, −0.083, 0) | 3.8758 | 4.0194 | 4.0976 | 5.4563 | 6.2420 | 6.4987 |
| (0, 0, 0.125) | 3.8748 | 4.0155 | 4.1111 | 5.4571 | 6.2067 | 6.5282 |
| (0.083, 0.167, 0.5) | 3.8284 | 3.9281 | 4.1884 | 5.9421 | 6.1382 | 6.4508 |
| (0.083, 0.083, 0) | 3.8705 | 3.9817 | 4.0820 | 5.4618 | 6.2228 | 6.5543 |
| (0, 0, 0.25) | 3.8608 | 3.9583 | 4.1843 | 5.6714 | 6.1514 | 6.4852 |
| (0.167, 0, −0.375) | 3.8630 | 3.9172 | 4.1833 | 5.9382 | 6.0876 | 6.5222 |
| (0.167, 0.083, −0.375) | 3.8573 | 3.8664 | 4.1832 | 5.9437 | 6.1202 | 6.5327 |
| (0.25, 0, 0.375) | 3.8375 | 3.9402 | 4.1829 | 5.9634 | 6.0834 | 6.4974 |
| (0.083, 0.083, 0.125) | 3.8365 | 4.0258 | 4.0965 | 5.4651 | 6.2283 | 6.4900 |
| (0.083, −0.042, −0.062) | 3.8988 | 3.9980 | 4.0956 | 5.4667 | 6.2060 | 6.5447 |
| (0.167, −0.167, 0.5) | 3.8242 | 3.9522 | 4.1779 | 6.0089 | 6.1253 | 6.5590 |
| (0.042, 0.125, 0.062) | 3.8504 | 3.9853 | 4.0797 | 5.4692 | 6.2459 | 6.4919 |
| (0.25, 0, 0.5) | 3.8722 | 3.8963 | 4.1767 | 5.9757 | 6.0861 | 6.5433 |
| (0, 0.25, −0.375) | 3.8006 | 3.9601 | 4.1754 | 6.0108 | 6.1792 | 6.4954 |
| (0.167, 0, 0.25) | 3.8266 | 4.0264 | 4.1741 | 5.7649 | 6.1538 | 6.4438 |
| (0, 0.167, −0.25) | 3.8608 | 3.9585 | 4.1733 | 5.8773 | 6.2052 | 6.4918 |
| (0, 0.125, 0.062) | 3.8625 | 3.9914 | 4.0829 | 5.4780 | 6.2499 | 6.4729 |
| (0.25, 0.083, 0.5) | 3.8162 | 3.9033 | 4.1674 | 5.9581 | 6.0926 | 6.5340 |
| (0.125, 0.042, 0.062) | 3.8589 | 4.0189 | 4.1121 | 5.4825 | 6.2128 | 6.5475 |
| (0, 0.167, 0.375) | 3.8222 | 3.9209 | 4.1636 | 5.8508 | 6.1312 | 6.4110 |
| (0, 0.083, −0.062) | 3.8641 | 4.0234 | 4.0871 | 5.4837 | 6.2272 | 6.5241 |
| (0.167, −0.167, 0.25) | 3.9204 | 3.9475 | 4.1614 | 5.9822 | 6.1393 | 6.4708 |
| (0.5, 0, 0) | 3.8704 | 3.9751 | 4.1609 | 6.0122 | 6.0419 | 6.7058 |
| (0.125, 0.042, 0) | 3.8817 | 3.9881 | 4.0969 | 5.4900 | 6.2043 | 6.5686 |
| (0.042, 0.083, −0.062) | 3.8668 | 4.0041 | 4.0738 | 5.4902 | 6.2163 | 6.5493 |
| (0.167, 0.167, 0.5) | 3.7959 | 3.9240 | 4.1555 | 5.9353 | 6.1228 | 6.5049 |
| (0, 0.25, 0.5) | 3.7662 | 3.9394 | 4.1554 | 6.0100 | 6.1503 | 6.4138 |
| (0.417, 0, 0) | 3.8783 | 3.9737 | 4.1548 | 5.9814 | 6.0588 | 6.6887 |
| (0.125, 0, 0) | 3.8861 | 4.0055 | 4.1077 | 5.4925 | 6.2029 | 6.5622 |
| (0.083, 0, 0.125) | 3.8473 | 4.0513 | 4.1220 | 5.4933 | 6.2188 | 6.4902 |
| (0.042, 0.125, 0) | 3.8567 | 3.9850 | 4.0701 | 5.4993 | 6.2364 | 6.5167 |
| (0.417, −0.083, 0) | 3.8452 | 3.9681 | 4.1467 | 6.0141 | 6.0473 | 6.6929 |
| (0.5, 0.083, 0) | 3.8485 | 3.9540 | 4.1450 | 6.0243 | 6.0458 | 6.7091 |
| (0.5, 0.083, 0.125) | 3.8533 | 3.9608 | 4.1444 | 6.0259 | 6.0571 | 6.6821 |
| (0, 0.125, 0) | 3.8614 | 4.0014 | 4.0785 | 5.5035 | 6.2449 | 6.4894 |
| (0.333, 0, 0) | 3.8938 | 3.9706 | 4.1414 | 5.8990 | 6.0880 | 6.6223 |
| (0.417, −0.083, −0.125) | 3.8639 | 3.9561 | 4.1413 | 5.9977 | 6.0724 | 6.7045 |
| (0.083, −0.083, 0) | 3.8721 | 4.0122 | 4.1103 | 5.5100 | 6.2257 | 6.4972 |
| (0.083, −0.083, 0.125) | 3.8463 | 4.0313 | 4.1348 | 5.6233 | 6.2082 | 6.4665 |
| (0.083, 0.167, 0.375) | 3.8058 | 3.9568 | 4.1342 | 5.8117 | 6.1625 | 6.3957 |
| (0.083, 0.25, −0.375) | 3.7920 | 3.9230 | 4.1317 | 5.9892 | 6.1798 | 6.5298 |
| (0.25, 0.083, −0.375) | 3.8433 | 3.8821 | 4.1303 | 5.9487 | 6.1127 | 6.5493 |
| (0.25, 0.083, 0.125) | 3.8373 | 3.9936 | 4.1290 | 5.7449 | 6.1379 | 6.5915 |
| (0.167, −0.083, 0) | 3.8661 | 3.9926 | 4.1287 | 5.6678 | 6.1664 | 6.5241 |
| (0.167, 0, 0.125) | 3.8348 | 4.0553 | 4.1283 | 5.6231 | 6.1792 | 6.5070 |
| (0.25, 0, 0) | 3.8953 | 3.9763 | 4.1277 | 5.7549 | 6.1285 | 6.5742 |
| (0.333, 0.333, 0.25) | 3.6692 | 3.7732 | 4.1239 | 5.9590 | 6.2534 | 6.6436 |
| (0.125, 0, −0.062) | 3.9026 | 3.9825 | 4.0848 | 5.5248 | 6.1829 | 6.5589 |
| (0, 0.333, −0.25) | 3.7967 | 3.9759 | 4.1201 | 5.9931 | 6.2496 | 6.5163 |
| (0.417, 0, 0.125) | 3.8473 | 4.0154 | 4.1187 | 6.0141 | 6.0296 | 6.6518 |
| (0.083, 0, −0.125) | 3.8914 | 3.9796 | 4.0846 | 5.5282 | 6.1715 | 6.5528 |
| (0.167, 0.083, 0.125) | 3.8235 | 4.0113 | 4.1184 | 5.5791 | 6.1882 | 6.5417 |
| (0.5, 0, 0.125) | 3.8559 | 3.9989 | 4.1172 | 6.0008 | 6.0490 | 6.6929 |
| (0.333, 0, 0.5) | 3.8609 | 3.9071 | 4.1164 | 5.9594 | 6.1129 | 6.5697 |
| (0.167, −0.167, 0) | 3.8481 | 3.9585 | 4.1151 | 5.8269 | 6.1517 | 6.4779 |
| (0.167, 0, 0) | 3.8859 | 3.9939 | 4.1145 | 5.5764 | 6.1779 | 6.5641 |
| (0.5, 0.333, 0.25) | 3.6655 | 3.7911 | 4.1145 | 5.9995 | 6.3271 | 6.6075 |
| (0.333, 0.167, 0.25) | 3.7876 | 3.9407 | 4.1132 | 5.9472 | 6.0949 | 6.6157 |
| (0.083, 0.25, 0.5) | 3.7908 | 3.9291 | 4.1123 | 5.9716 | 6.1571 | 6.4305 |
| (0, 0.083, −0.125) | 3.8486 | 4.0081 | 4.1121 | 5.5699 | 6.2034 | 6.5226 |
| (0.333, −0.167, 0) | 3.7891 | 3.9471 | 4.1113 | 6.0303 | 6.0654 | 6.6279 |
| (0.5, 0.167, 0) | 3.7715 | 3.9082 | 4.1105 | 6.0105 | 6.1050 | 6.7227 |
| (0.333, 0, 0.25) | 3.8131 | 4.0136 | 4.1079 | 5.9908 | 6.0450 | 6.5608 |
| (0.25, 0.083, 0) | 3.8741 | 3.9238 | 4.1059 | 5.7474 | 6.1546 | 6.5604 |
| (0.5, 0.167, 0.25) | 3.8240 | 3.9183 | 4.1051 | 6.0141 | 6.1456 | 6.6452 |
| (0, 0.333, 0.5) | 3.7303 | 3.9307 | 4.1025 | 6.0386 | 6.1845 | 6.4139 |
| (0.333, 0.167, 0) | 3.7721 | 3.8739 | 4.1018 | 5.9043 | 6.1718 | 6.5985 |
| (0.083, −0.083, −0.125) | 3.8921 | 3.9706 | 4.0941 | 5.5457 | 6.1807 | 6.5215 |
| (0.083, −0.167, 0) | 3.8615 | 3.9757 | 4.1006 | 5.6821 | 6.2257 | 6.4358 |
| (0, 0.167, 0.25) | 3.8209 | 3.9421 | 4.1003 | 5.6701 | 6.1820 | 6.4287 |
| (0.167, 0, −0.25) | 3.8755 | 3.9428 | 4.0991 | 5.8206 | 6.1037 | 6.4997 |
| (0.333, −0.167, −0.25) | 3.8257 | 3.9200 | 4.0991 | 6.0017 | 6.1294 | 6.6505 |
| (0, 0.167, −0.125) | 3.8473 | 3.9863 | 4.0986 | 5.7315 | 6.2205 | 6.4821 |
| (0.167, −0.083, −0.125) | 3.8996 | 3.9479 | 4.0972 | 5.6990 | 6.1344 | 6.5387 |
| (0.083, −0.167, −0.125) | 3.8635 | 3.9397 | 4.0957 | 5.6628 | 6.2031 | 6.4559 |
| (0.167, −0.167, −0.25) | 3.8322 | 3.9264 | 4.0956 | 5.8889 | 6.1056 | 6.5148 |
| (0.167, 0.167, 0.25) | 3.7644 | 3.9775 | 4.0943 | 5.7021 | 6.1677 | 6.4905 |
| (0.167, 0.083, 0) | 3.8659 | 3.9405 | 4.0937 | 5.5876 | 6.1884 | 6.5595 |
| (0.167, −0.333, 0.25) | 3.8438 | 3.9474 | 4.0879 | 5.9726 | 6.2852 | 6.5760 |
| (0.167, 0.167, −0.25) | 3.8153 | 3.8738 | 4.0867 | 5.9025 | 6.2178 | 6.4933 |
| (0.333, −0.167, 0.25) | 3.8216 | 3.9057 | 4.0860 | 5.9736 | 6.1628 | 6.6091 |
| (0, 0.167, 0.125) | 3.8400 | 3.9633 | 4.0780 | 5.5612 | 6.2455 | 6.4356 |
| (0.333, 0.167, 0.5) | 3.7889 | 3.9049 | 4.0836 | 5.9586 | 6.1263 | 6.5622 |
| (0.333, −0.167, 0.5) | 3.8213 | 3.9030 | 4.0817 | 5.9635 | 6.2107 | 6.6091 |
| (0.167, −0.333, 0.5) | 3.7225 | 3.9126 | 4.0814 | 6.0088 | 6.3006 | 6.5202 |
| (0.333, −0.333, −0.25) | 3.7116 | 3.8404 | 4.0810 | 6.0313 | 6.2901 | 6.5890 |
| (0.167, 0.167, 0) | 3.8025 | 3.8748 | 4.0754 | 5.6831 | 6.2067 | 6.5459 |
| (0, 0.5, 0.25) | 3.7888 | 3.9362 | 4.0753 | 6.0282 | 6.2377 | 6.5255 |
| (0.5, 0.5, 0.25) | 3.6327 | 3.7628 | 4.0726 | 5.9356 | 6.4921 | 6.5417 |
| (0, 0.167, 0) | 3.8550 | 3.9786 | 4.0716 | 5.5936 | 6.2469 | 6.4645 |
| (0.167, −0.333, −0.25) | 3.7596 | 3.8782 | 4.0683 | 6.0697 | 6.1675 | 6.4787 |
| (0.25, 0, −0.125) | 3.9152 | 3.9491 | 4.0669 | 5.8055 | 6.1155 | 6.5393 |
| (0, 0.25, 0.125) | 3.8380 | 3.9142 | 4.0664 | 5.7329 | 6.2684 | 6.3859 |
| (0, 0.5, 0) | 3.8034 | 4.0049 | 4.0648 | 5.9819 | 6.2560 | 6.5914 |
| (0, 0.25, 0) | 3.8743 | 3.9251 | 4.0627 | 5.7803 | 6.2680 | 6.4140 |
| (0.167, 0.333, 0.25) | 3.7170 | 3.8420 | 4.0619 | 5.8894 | 6.1888 | 6.5318 |
| (0.333, 0.5, 0.25) | 3.6738 | 3.8341 | 4.0617 | 5.9167 | 6.4757 | 6.6157 |
| (0.5, 0.5, 0.5) | 3.5889 | 3.8481 | 4.0616 | 5.9861 | 6.4448 | 6.4880 |
| (0, 0.333, 0) | 3.8504 | 3.9387 | 4.0611 | 5.9142 | 6.3009 | 6.4061 |
| (0.167, 0, −0.125) | 3.9064 | 3.9629 | 4.0609 | 5.6644 | 6.1416 | 6.5265 |
| (0.083, 0.25, 0.125) | 3.7789 | 3.9004 | 4.0594 | 5.7065 | 6.2342 | 6.4664 |
| (0.083, 0.167, 0) | 3.8345 | 3.9324 | 4.0589 | 5.5979 | 6.2267 | 6.5245 |
| (0, 0.5, 0.5) | 3.7602 | 3.9077 | 4.0579 | 6.0422 | 6.2159 | 6.4943 |
| (0, 0.333, 0.25) | 3.7937 | 3.9011 | 4.0575 | 5.9138 | 6.2498 | 6.3625 |
| (0.333, 0.333, 0) | 3.6900 | 3.8128 | 4.0542 | 5.9129 | 6.3888 | 6.6303 |
| (0.5, 0.333, 0) | 3.6737 | 3.8078 | 4.0529 | 5.9445 | 6.3202 | 6.6770 |
| (0.083, 0.167, −0.125) | 3.8282 | 3.9506 | 4.0513 | 5.7410 | 6.2194 | 6.5069 |
| (0.167, −0.333, 0) | 3.8409 | 3.9151 | 4.0505 | 6.0208 | 6.1964 | 6.5373 |
| (0.333, 0.5, 0.5) | 3.6715 | 3.8354 | 4.0394 | 5.9987 | 6.3817 | 6.5686 |
| (0.333, 0.333, 0.5) | 3.6969 | 3.8621 | 4.0391 | 5.9887 | 6.2207 | 6.6091 |
| (0.5, 0, 0.25) | 3.8543 | 4.0065 | 4.0381 | 5.9616 | 6.0893 | 6.6602 |
| (0.5, 0.333, 0.5) | 3.7404 | 3.8522 | 4.0379 | 5.9702 | 6.3555 | 6.5613 |
| (0.167, 0.5, −0.25) | 3.7384 | 3.8522 | 4.0357 | 6.0313 | 6.2722 | 6.5697 |
| (0.333, −0.333, 0.5) | 3.6867 | 3.8899 | 4.0351 | 5.9761 | 6.3977 | 6.5792 |

BoltzTraP2 returned 4.2856 eV for the valence band's top and 5.3613 eV for the conduction band's bottom. Their difference is a gap of 1.076 eV, against 1.046 eV in the run that relaxed the cell, which had rVV10 and other settings. A semilocal gap is too narrow, and a hybrid functional widens it by mixing in exact exchange. In separate runs in our DFT code, the dielectric-dependent hybrid of r²SCAN made this state's gap 0.791 eV wider than r²SCAN did, so for transport the two sides were moved that much further apart. That matters only for carriers that heat excites across it, and leaves the masses as they are.

A series can swing between its points, so 36 further k-points beside the edges were calculated and kept out of the fit:

| k | V1 calculated | V1 fitted | C1 calculated | C1 fitted |
| --- | --- | --- | --- | --- |
| (−0.012, −0.007, 0.007) | 4.0925 | 4.0925 | 5.3637 | 5.3637 |
| (−0.009, 0.019, −0.039) | 4.0935 | 4.0935 | 5.3810 | 5.3810 |
| (0.032, −0.047, −0.024) | 4.0954 | 4.0954 | 5.3959 | 5.3959 |
| (0.059, 0.038, −0.102) | 4.0839 | 4.0844 | 5.4954 | 5.4952 |
| (−0.012, −0.007, 0.257) | 4.1878 | 4.1877 | 5.6965 | 5.6967 |
| (−0.009, 0.019, 0.211) | 4.1518 | 4.1499 | 5.5871 | 5.5874 |
| (0.032, −0.047, 0.226) | 4.1835 | 4.1827 | 5.6822 | 5.6813 |
| (0.059, 0.038, 0.148) | 4.1152 | 4.1158 | 5.4729 | 5.4726 |
| (−0.012, −0.007, −0.493) | 4.2851 | 4.2852 | 5.9424 | 5.9424 |
| (−0.009, 0.019, 0.461) | 4.2801 | 4.2801 | 5.9352 | 5.9351 |
| (0.032, −0.047, 0.476) | 4.2801 | 4.2799 | 5.9500 | 5.9502 |
| (0.059, 0.038, 0.398) | 4.2521 | 4.2515 | 5.8641 | 5.8645 |
| (−0.012, 0.159, 0.007) | 4.0775 | 4.0769 | 5.5792 | 5.5790 |
| (−0.009, 0.185, −0.039) | 4.0728 | 4.0750 | 5.6771 | 5.6774 |
| (0.032, 0.12, −0.024) | 4.0689 | 4.0695 | 5.5086 | 5.5087 |
| (0.059, 0.205, −0.102) | 4.0452 | 4.0498 | 5.7685 | 5.7688 |
| (−0.012, 0.159, 0.257) | 4.1097 | 4.1077 | 5.6830 | 5.6832 |
| (−0.009, 0.185, 0.211) | 4.0833 | 4.0847 | 5.6559 | 5.6570 |
| (0.032, 0.12, 0.226) | 4.1087 | 4.1092 | 5.5825 | 5.5814 |
| (0.059, 0.205, 0.148) | 4.0664 | 4.0695 | 5.6175 | 5.6188 |
| (−0.012, 0.159, −0.493) | 4.2265 | 4.2266 | 5.9804 | 5.9806 |
| (−0.009, 0.185, 0.461) | 4.1922 | 4.1924 | 5.9619 | 5.9616 |
| (0.032, 0.12, 0.476) | 4.2366 | 4.2365 | 5.9339 | 5.9339 |
| (0.059, 0.205, 0.398) | 4.1208 | 4.1236 | 5.8651 | 5.8667 |
| (0.155, −0.007, 0.007) | 4.1166 | 4.1165 | 5.5546 | 5.5546 |
| (0.158, 0.019, −0.039) | 4.0911 | 4.0904 | 5.5709 | 5.5708 |
| (0.199, −0.047, −0.024) | 4.1257 | 4.1241 | 5.6861 | 5.6862 |
| (0.226, 0.038, −0.102) | 4.0591 | 4.0621 | 5.7514 | 5.7511 |
| (0.155, −0.007, −0.493) | 4.2375 | 4.2374 | 5.9658 | 5.9657 |
| (0.158, 0.019, 0.461) | 4.2386 | 4.2387 | 5.9421 | 5.9425 |
| (0.199, −0.047, 0.476) | 4.2099 | 4.2102 | 5.9860 | 5.9858 |
| (0.226, 0.038, 0.398) | 4.1913 | 4.1929 | 5.9335 | 5.9348 |
| (0.155, −0.174, −0.493) | 4.1795 | 4.1787 | 6.0110 | 6.0100 |
| (0.158, −0.148, 0.461) | 4.2009 | 4.2018 | 6.0122 | 6.0121 |
| (0.199, −0.214, 0.476) | 4.1413 | 4.1407 | 5.9989 | 6.0026 |
| (0.226, −0.129, 0.398) | 4.1717 | 4.1752 | 6.0035 | 6.0017 |

Over all the bands, weighted by how near each level is to its edge, the root mean square miss is 1.6 meV. The series doesn't overshoot the calculated edges.

### Valleys and band edges

A valley is a minimum of a band's distance from the gap. Minima with a barrier of under 15 meV between them count as one valley, which is placed at a point of symmetry if it holds one, and its depth is that of its lowest point. These lie within 0.3 eV of their edge. Copies are those that symmetry makes, less any that are joined in that way, and more copies or bands hold more carriers at the same energy.

| Carriers | k | Depth (eV) | Copies | Bands |
| --- | --- | --- | --- | --- |
| holes | (0, 0, 0.5) | 0.000 | 1 | 1 |
| holes | (0.5, 0, 0) | 0.125 | 1 | 1 |
| holes | (0.15, 0, 0.139) | 0.227 | 2 | 1 |
| holes | (0, 0.5, 0) | 0.281 | 1 | 1 |
| electrons | (0, 0, 0) | 0.000 | 1 | 1 |

The highest valence band is 0.29 eV wide among the calculated points, and the lowest conduction band 0.71 eV.

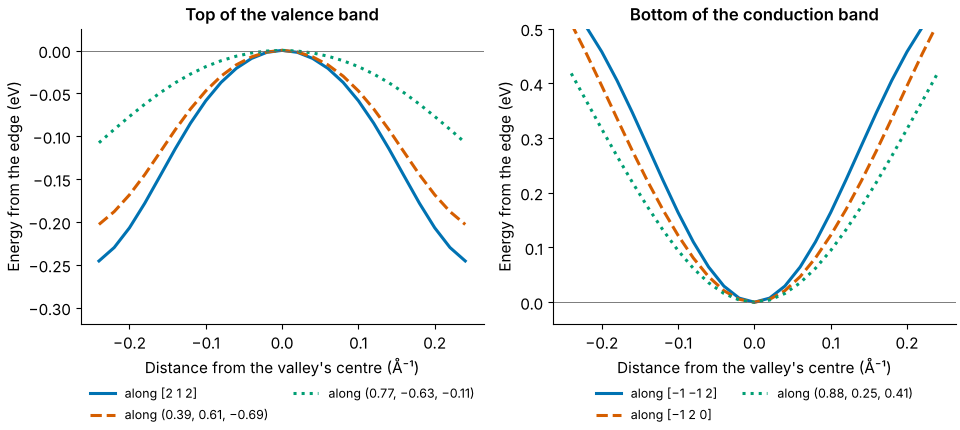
The interpolated bands of AlAg10B5Se6S8 (F3) near each edge, in r²SCAN, along the three principal axes of that side's conductivity. Thick lines are the band at the edge, and thin ones any of the next three that come into view. The two panels have their own scales.

The band at the holes' edge, in eV from that edge, through k = (0, 0, 0.5):

| Distance (Å⁻¹) | Along [2 1 2] | Along (0.39, 0.61, −0.69) | Along (0.77, −0.63, −0.11) |
| --- | --- | --- | --- |
| −0.24 | −0.2455 | −0.2029 | −0.1076 |
| −0.22 | −0.2298 | −0.1879 | −0.0920 |
| −0.20 | −0.2068 | −0.1683 | −0.0769 |
| −0.18 | −0.1782 | −0.1448 | −0.0626 |
| −0.16 | −0.1465 | −0.1187 | −0.0494 |
| −0.14 | −0.1146 | −0.0924 | −0.0376 |
| −0.12 | −0.0847 | −0.0681 | −0.0274 |
| −0.10 | −0.0586 | −0.0471 | −0.0188 |
| −0.08 | −0.0372 | −0.0299 | −0.0119 |
| −0.06 | −0.0208 | −0.0167 | −0.0066 |
| −0.04 | −0.0092 | −0.0074 | −0.0028 |
| −0.02 | −0.0021 | −0.0017 | −0.0006 |
| 0.00 | 0.0002 | 0.0002 | 0.0002 |
| 0.02 | −0.0021 | −0.0017 | −0.0006 |
| 0.04 | −0.0092 | −0.0074 | −0.0028 |
| 0.06 | −0.0208 | −0.0167 | −0.0066 |
| 0.08 | −0.0372 | −0.0299 | −0.0119 |
| 0.10 | −0.0586 | −0.0471 | −0.0188 |
| 0.12 | −0.0847 | −0.0681 | −0.0274 |
| 0.14 | −0.1146 | −0.0924 | −0.0376 |
| 0.16 | −0.1465 | −0.1187 | −0.0494 |
| 0.18 | −0.1782 | −0.1448 | −0.0626 |
| 0.20 | −0.2068 | −0.1683 | −0.0769 |
| 0.22 | −0.2298 | −0.1879 | −0.0920 |
| 0.24 | −0.2455 | −0.2029 | −0.1076 |

Its rise is its mean move away from the gap at ±0.04 Å⁻¹, and a parabola has m/mₑ = 3.81 eV Å² × k² over that rise. These masses are the fitted series' at this one point, and the next section's average over all the warm carriers.

| Along | Rise (meV) | Mass (mₑ) |
| --- | --- | --- |
| [2 1 2] | 9.40 | 0.65 |
| (0.39, 0.61, −0.69) | 7.60 | 0.80 |
| (0.77, −0.63, −0.11) | 3.00 | 2.0 |

The band at the electrons' edge, in eV from that edge, through k = (0, 0, 0):

| Distance (Å⁻¹) | Along [−1 −1 2] | Along [−1 2 0] | Along (0.88, 0.25, 0.41) |
| --- | --- | --- | --- |
| −0.24 | 0.5385 | 0.5093 | 0.4182 |
| −0.22 | 0.5026 | 0.4540 | 0.3673 |
| −0.20 | 0.4577 | 0.3954 | 0.3165 |
| −0.18 | 0.4052 | 0.3357 | 0.2670 |
| −0.16 | 0.3469 | 0.2770 | 0.2194 |
| −0.14 | 0.2854 | 0.2212 | 0.1743 |
| −0.12 | 0.2235 | 0.1693 | 0.1323 |
| −0.10 | 0.1640 | 0.1222 | 0.0944 |
| −0.08 | 0.1101 | 0.0808 | 0.0619 |
| −0.06 | 0.0644 | 0.0467 | 0.0355 |
| −0.04 | 0.0295 | 0.0211 | 0.0160 |
| −0.02 | 0.0075 | 0.0053 | 0.0040 |
| 0.00 | 0.0000 | 0.0000 | 0.0000 |
| 0.02 | 0.0075 | 0.0053 | 0.0040 |
| 0.04 | 0.0295 | 0.0211 | 0.0160 |
| 0.06 | 0.0644 | 0.0467 | 0.0355 |
| 0.08 | 0.1101 | 0.0808 | 0.0619 |
| 0.10 | 0.1640 | 0.1222 | 0.0944 |
| 0.12 | 0.2235 | 0.1693 | 0.1323 |
| 0.14 | 0.2854 | 0.2212 | 0.1743 |
| 0.16 | 0.3469 | 0.2770 | 0.2194 |
| 0.18 | 0.4052 | 0.3357 | 0.2670 |
| 0.20 | 0.4577 | 0.3954 | 0.3165 |
| 0.22 | 0.5026 | 0.4540 | 0.3673 |
| 0.24 | 0.5385 | 0.5093 | 0.4182 |

Its rises and masses are found in the same way.

| Along | Rise (meV) | Mass (mₑ) |
| --- | --- | --- |
| [−1 −1 2] | 29.50 | 0.21 |
| [−1 2 0] | 21.10 | 0.29 |
| (0.88, 0.25, 0.41) | 16.00 | 0.38 |

### Effective masses

The mass that counts for conduction averages over every valley and band that the carriers occupy. With one time τ between collisions, σ = ne²τ/m, so the calculated σ/τ and n give the tensor 1/m without any knowledge of τ.

For holes at 300 K, BoltzTraP2 returned these densities and conductivities, with σ/τ in 10¹⁶ S/(m s):

| Fermi level into the band (eV) | Holes per cm³ | xx | xy | xz | yy | yz | zz |
| --- | --- | --- | --- | --- | --- | --- | --- |
| −0.200 | 1.38×10¹⁶ | 0.0279 | 0.0131 | 0.0064 | 0.0317 | 0.0029 | 0.0431 |
| −0.180 | 2.98×10¹⁶ | 0.0604 | 0.0285 | 0.0138 | 0.0687 | 0.0062 | 0.0934 |
| −0.160 | 6.46×10¹⁶ | 0.1309 | 0.0617 | 0.0298 | 0.1488 | 0.0134 | 0.2024 |
| −0.140 | 1.40×10¹⁷ | 0.2836 | 0.1337 | 0.0646 | 0.3222 | 0.0290 | 0.4384 |
| −0.120 | 3.03×10¹⁷ | 0.6135 | 0.2892 | 0.1398 | 0.6972 | 0.0627 | 0.9485 |
| −0.100 | 6.54×10¹⁷ | 1.3246 | 0.6242 | 0.3020 | 1.5050 | 0.1355 | 2.0477 |
| −0.080 | 1.41×10¹⁸ | 2.8468 | 1.3410 | 0.6497 | 3.2341 | 0.2912 | 4.4009 |
| −0.060 | 3.00×10¹⁸ | 6.0607 | 2.8523 | 1.3859 | 6.8827 | 0.6201 | 9.3687 |
| −0.040 | 6.30×10¹⁸ | 12.6610 | 5.9477 | 2.9068 | 14.3678 | 1.2960 | 19.5698 |
| −0.020 | 1.28×10¹⁹ | 25.5412 | 11.9556 | 5.9103 | 28.9447 | 2.6162 | 39.4725 |
| 0.000 | 2.48×10¹⁹ | 48.6877 | 22.6446 | 11.4276 | 55.0475 | 4.9891 | 75.2281 |
| +0.020 | 4.50×10¹⁹ | 85.9586 | 39.5663 | 20.6469 | 96.8477 | 8.7938 | 132.7790 |
| +0.040 | 7.61×10¹⁹ | 139.3720 | 63.1778 | 34.6133 | 156.2800 | 14.1491 | 215.1870 |

Between those rows, the 1.0×10¹⁷ holes per cm³ of a net doping of 10¹⁷ have this σ/τ, in the same unit:

```
    0.2026     0.0955     0.0462
    0.0955     0.2302     0.0207
    0.0462     0.0207     0.3132
```

Dividing by ne²/mₑ = 0.2818, also in that unit, gives 1/m in 1/mₑ:

```
    0.719     0.339     0.164
    0.339     0.817     0.074
    0.164     0.074     1.111
```

Its principal masses are 0.78 along [2 1 2], 1.0 along (−0.39, −0.61, 0.69) and 2.4 along (0.77, −0.63, −0.11). The conductivity mass of grains side by side is their harmonic mean, 1.13 mₑ. The Fermi level lies 0.149 eV from the edge, inside the gap, where one parabolic band of free electrons would hold 7.96×10¹⁶ per cm³. The density-of-states mass is therefore (1.00×10¹⁷/7.96×10¹⁶)^(2/3) = 1.16 mₑ.

With four different tenths of the k-points left out of the fit, though never the two at the edges, the conductivity mass is 1.131, 1.135, 1.139 and 1.132. Its largest change, 0.0061 mₑ, is taken as the error from the sampling.

For electrons at 300 K, BoltzTraP2 returned these densities and conductivities, with σ/τ in 10¹⁶ S/(m s):

| Fermi level into the band (eV) | Electrons per cm³ | xx | xy | xz | yy | yz | zz |
| --- | --- | --- | --- | --- | --- | --- | --- |
| −0.147 | 1.37×10¹⁶ | 0.1077 | −0.0058 | −0.0287 | 0.1212 | −0.0052 | 0.1575 |
| −0.127 | 2.96×10¹⁶ | 0.2332 | −0.0127 | −0.0621 | 0.2622 | −0.0112 | 0.3408 |
| −0.107 | 6.40×10¹⁶ | 0.5039 | −0.0273 | −0.1342 | 0.5667 | −0.0242 | 0.7365 |
| −0.087 | 1.38×10¹⁷ | 1.0851 | −0.0589 | −0.2889 | 1.2203 | −0.0521 | 1.5859 |
| −0.067 | 2.95×10¹⁷ | 2.3193 | −0.1259 | −0.6174 | 2.6084 | −0.1112 | 3.3895 |
| −0.047 | 6.21×10¹⁷ | 4.8826 | −0.2653 | −1.2989 | 5.4917 | −0.2333 | 7.1351 |
| −0.027 | 1.27×10¹⁸ | 9.9870 | −0.5431 | −2.6537 | 11.2349 | −0.4742 | 14.5922 |
| −0.007 | 2.50×10¹⁸ | 19.4497 | −1.0596 | −5.1575 | 21.8861 | −0.9129 | 28.4099 |
| +0.013 | 4.57×10¹⁸ | 35.2885 | −1.9274 | −9.3285 | 39.7267 | −1.6274 | 51.5178 |
| +0.033 | 7.73×10¹⁸ | 58.8665 | −3.2245 | −15.4958 | 66.3167 | −2.6513 | 85.8690 |
| +0.053 | 1.21×10¹⁹ | 90.3730 | −4.9608 | −23.6695 | 101.9260 | −3.9554 | 131.6830 |
| +0.073 | 1.76×10¹⁹ | 129.1100 | −7.0917 | −33.6281 | 145.8520 | −5.4642 | 187.8670 |
| +0.093 | 2.44×10¹⁹ | 174.0600 | −9.5718 | −45.0606 | 197.0470 | −7.0735 | 252.8560 |
| +0.113 | 3.22×10¹⁹ | 224.2410 | −12.3966 | −57.6421 | 254.5300 | −8.6533 | 325.1740 |
| +0.133 | 4.13×10¹⁹ | 278.8170 | −15.6084 | −71.0726 | 317.5050 | −10.0564 | 403.6070 |
| +0.153 | 5.14×10¹⁹ | 337.1070 | −19.3030 | −85.0769 | 385.3340 | −11.1326 | 487.1540 |

Between those rows, the 1.0×10¹⁷ electrons per cm³ of a net doping of 10¹⁷ have this σ/τ, in the same unit:

```
    0.7876    -0.0427    -0.2097
   -0.0427     0.8857    -0.0378
   -0.2097    -0.0378     1.1510
```

Dividing by ne²/mₑ = 0.2818, also in that unit, gives 1/m in 1/mₑ:

```
    2.795    -0.152    -0.744
   -0.152     3.143    -0.134
   -0.744    -0.134     4.085
```

Its principal masses are 0.23 along [−1 −1 2], 0.31 along [−1 2 0] and 0.42 along (0.88, 0.25, 0.41). The conductivity mass of grains side by side is their harmonic mean, 0.299 mₑ. The Fermi level lies 0.095 eV from the edge, inside the gap, where one parabolic band of free electrons would hold 6.29×10¹⁷ per cm³. The density-of-states mass is therefore (1.00×10¹⁷/6.29×10¹⁷)^(2/3) = 0.294 mₑ.

With four different tenths of the k-points left out of the fit, though never the two at the edges, the conductivity mass is 0.2991, 0.2993, 0.2994 and 0.2994. Its largest change, 1.9×10⁻⁴ mₑ, is taken as the error from the sampling. BoltzTraP2's four fits and sums, for both carriers, took 40 s on 4 CPUs (AMD EPYC).

Hotter carriers reach further from the edge, where a band is no longer a parabola and other valleys begin:

| Carriers | T (K) | Lightest | Middle | Heaviest | Conductivity mass | Density-of-states mass |
| --- | --- | --- | --- | --- | --- | --- |
| holes | 300 | 0.783 | 1.05 | 2.40 | 1.13 | 1.16 |
| holes | 600 | 1.37 | 1.85 | 3.82 | 1.95 | 1.59 |
| holes | 900 | 2.33 | 2.98 | 5.73 | 3.19 | 2.01 |
| electrons | 300 | 0.226 | 0.313 | 0.416 | 0.299 | 0.294 |
| electrons | 600 | 0.257 | 0.349 | 0.465 | 0.337 | 0.311 |
| electrons | 900 | 0.314 | 0.415 | 0.556 | 0.406 | 0.343 |

### The undoped crystal

A band holds carriers as N = 2(m kT/2πħ²)^(3/2) levels at its edge would, with m the density-of-states mass above. Heat then excites nᵢ = √(N_c N_v) exp(−E_g/2kT) of each kind. The gap is 1.076 + 0.791 = 1.867 eV, with the correction from the dielectric-dependent hybrid of r²SCAN, and is kept at its value for atoms at rest. Hybrids differ in how much exact exchange they mix in, and so in the gap. In the calculation of this polymorph's optics, HSE06 widens it by 1.601 − 1.046 = 0.555 eV. That would multiply nᵢ at 300 K by exp((0.791 − 0.555) eV/2kT), which is about 96, and shows how uncertain nᵢ is.

| T (K) | N_c (per cm³) | N_v (per cm³) | E_g/2kT | nᵢ (per cm³) | Fermi level above the valence top (eV) |
| --- | --- | --- | --- | --- | --- |
| 300 | 3.99×10¹⁸ | 3.15×10¹⁹ | 36.10 | 2350 | 0.960 |
| 600 | 1.23×10¹⁹ | 1.43×10²⁰ | 18.05 | 6.06×10¹¹ | 0.997 |
| 900 | 2.62×10¹⁹ | 3.70×10²⁰ | 12.03 | 5.85×10¹⁴ | 1.036 |

### The Hall effect

With one kind of carrier alone, a Hall measurement gives n/r in place of the carriers' density n. With one time between collisions, the factor r is 1 for a single parabolic band, and departs from it where bands are warped or where light and heavy carriers conduct together. The sums were taken on a mesh of 75×75×49. For each carrier, S is the sum of v²(−∂f/∂E) along an axis, in 1/mₑ, and A is that of the slopes times the band's curvature in the plane of two axes, in 1/mₑ². For a field along axis 3, r₃ = A₁₂/(S₁S₂), and likewise for the others. None is given where the carriers would have to move along an axis with a mass over 3, since they would hop. A time that changes with energy would raise r. The fit and these sums took 9 s on 16 CPUs (Intel Xeon).

For holes, axes 1, 2 and 3 lie along [2 1 2], (0.39, 0.61, −0.69) and (0.77, −0.63, −0.11).

| T (K) | Per cm³ | S₁ | S₂ | S₃ | A₂₃ | A₁₃ | A₁₂ | r₁ | r₂ | r₃ |
| --- | --- | --- | --- | --- | --- | --- | --- | --- | --- | --- |
| 300 | 10¹⁷ | 1.277 | 0.9534 | 0.4168 | 0.3753 | 0.5359 | 1.249 | 0.94 | 1.01 | 1.03 |
| 300 | 10¹⁹ | 1.261 | 0.9386 | 0.4123 | 0.3638 | 0.5236 | 1.216 | 0.94 | 1.01 | 1.03 |
| 300 | 10²⁰ | 1.118 | 0.8142 | 0.3711 | 0.2731 | 0.4192 | 0.9528 | 0.90 | 1.01 | 1.05 |
| 600 | 10¹⁷ | 0.7306 | 0.5423 | 0.2627 | 0.1549 | 0.2385 | 0.5431 | 1.09 | 1.24 | 1.37 |
| 600 | 10¹⁹ | 0.7223 | 0.5361 | 0.2603 | 0.1516 | 0.2339 | 0.5324 | 1.09 | 1.25 | 1.38 |
| 600 | 10²⁰ | 0.6549 | 0.4862 | 0.2414 | 0.1259 | 0.1984 | 0.4488 | 1.07 | 1.26 | 1.41 |
| 900 | 10¹⁷ | 0.4289 | 0.3347 | 0.1760 | 0.07477 | 0.1137 | 0.2619 | 1.27 | 1.51 | 1.83 |
| 900 | 10¹⁹ | 0.4260 | 0.3326 | 0.1752 | 0.07390 | 0.1124 | 0.2589 | 1.27 | 1.51 | 1.83 |
| 900 | 10²⁰ | 0.4011 | 0.3153 | 0.1681 | 0.06666 | 0.1015 | 0.2340 | 1.26 | 1.50 | 1.85 |

For electrons, axes 1, 2 and 3 lie along [−1 −1 2], [−1 2 0] and (0.88, 0.25, 0.41).

| T (K) | Per cm³ | S₁ | S₂ | S₃ | A₂₃ | A₁₃ | A₁₂ | r₁ | r₂ | r₃ |
| --- | --- | --- | --- | --- | --- | --- | --- | --- | --- | --- |
| 300 | 10¹⁷ | 4.428 | 3.191 | 2.406 | 7.707 | 10.70 | 14.19 | 1.00 | 1.00 | 1.00 |
| 300 | 10¹⁹ | 4.226 | 3.064 | 2.311 | 7.111 | 9.815 | 13.01 | 1.00 | 1.00 | 1.00 |
| 300 | 10²⁰ | 3.147 | 2.423 | 1.800 | 4.378 | 5.696 | 7.679 | 1.00 | 1.01 | 1.01 |
| 600 | 10¹⁷ | 3.890 | 2.862 | 2.151 | 6.281 | 8.572 | 11.40 | 1.02 | 1.02 | 1.02 |
| 600 | 10¹⁹ | 3.756 | 2.781 | 2.088 | 5.932 | 8.050 | 10.72 | 1.02 | 1.03 | 1.03 |
| 600 | 10²⁰ | 2.855 | 2.249 | 1.662 | 3.906 | 5.008 | 6.777 | 1.04 | 1.06 | 1.06 |
| 900 | 10¹⁷ | 3.177 | 2.415 | 1.800 | 4.805 | 6.411 | 8.575 | 1.11 | 1.12 | 1.12 |
| 900 | 10¹⁹ | 3.071 | 2.350 | 1.748 | 4.575 | 6.073 | 8.133 | 1.11 | 1.13 | 1.13 |
| 900 | 10²⁰ | 2.320 | 1.877 | 1.376 | 3.116 | 3.949 | 5.360 | 1.21 | 1.24 | 1.23 |

### Limits

A mass's error bar is its largest change when a tenth of the k-points is left out of the fit. That covers the sampling alone, and not the functional or the model. Spin–orbit coupling is left out of F3-1, though heavy elements make up much of a band edge in the run that relaxed the cell, so that side's mass is uncertain. No Boltzmann mobility is given. It would need the static permittivity and the elastic constants of this cell from DFT. Whether the crystal can be doped is a question for its defects.

## Thermoelectric transport in AlAg10B5Se6S8 (F3)

The bands are VASP's, in r²SCAN, with a Hubbard U where the polymorph has one.

The values are those of one ordering, F3-1, which stands for 85% of the polymorph at 300 K. The other orderings are left out, and so is the scattering by disorder. The bands, and any rates of scattering, are those of the calculation of the carriers.

### From the bands alone

The Seebeck coefficient S is the mean entropy that a carrier takes with it, over its charge. It depends on how the time between collisions changes with energy, and not on its size, so with few carriers, all of one kind, the bands nearly settle it. Rigid bands are filled to each doping. Two simple models show how much it hangs on the scattering: one time for all carriers, and a rate in proportion to the density of states, as sound waves give. σ/τ is the conductivity for each second of that one time. A mean S is tr(σS)/tr σ, in which each direction counts by its conductivity, so off-diagonal terms can put it outside the three entries shown. The second model's rate can turn the sign of S, which is that model's doing and no prediction. Where heat excites about as many carriers as the doping gives, electrons and holes cancel in S, which then hangs on the gap and on the ratio of their times.

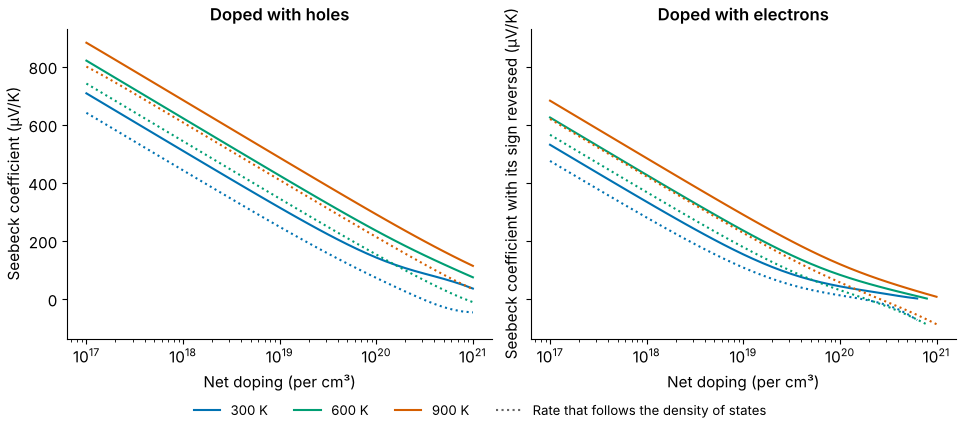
The Seebeck coefficient of AlAg10B5Se6S8 (F3) from its bands alone, for grains side by side. Solid lines give every carrier the same time between collisions, and dotted ones a rate of scattering in proportion to the density of states.

With holes, BoltzTraP2's sums give the following, with S in μV/K:

| T (K) | Net doping per cm³ | Fermi level into the band (eV) | S xx | S yy | S zz | Mean S | Mean S in the second model | σ/τ (S/(m s)) |
| --- | --- | --- | --- | --- | --- | --- | --- | --- |
| 300 | 10¹⁷ | −0.149 | +711 | +708 | +708 | +708 | +641 | 2.49×10¹⁵ |
| 300 | 3×10¹⁷ | −0.120 | +616 | +613 | +613 | +613 | +546 | 7.46×10¹⁵ |
| 300 | 10¹⁸ | −0.089 | +513 | +510 | +510 | +510 | +443 | 2.48×10¹⁶ |
| 300 | 3×10¹⁸ | −0.060 | +419 | +416 | +416 | +416 | +349 | 7.43×10¹⁶ |
| 300 | 10¹⁹ | −0.027 | +317 | +314 | +314 | +314 | +248 | 2.45×10¹⁷ |
| 300 | 3×10¹⁹ | +0.006 | +229 | +226 | +226 | +226 | +160 | 7.16×10¹⁷ |
| 300 | 10²⁰ | +0.052 | +146 | +143 | +142 | +142 | +72 | 2.16×10¹⁸ |
| 300 | 3×10²⁰ | +0.105 | +93 | +91 | +89 | +89 | −1 | 5.02×10¹⁸ |
| 300 | 10²¹ | +0.171 | +44 | +45 | +32 | +36 | −47 | 9.51×10¹⁸ |
| 600 | 10¹⁷ | −0.375 | +825 | +828 | +818 | +821 | +742 | 1.44×10¹⁵ |
| 600 | 3×10¹⁷ | −0.319 | +731 | +734 | +723 | +726 | +647 | 4.33×10¹⁵ |
| 600 | 10¹⁸ | −0.256 | +627 | +630 | +620 | +622 | +543 | 1.44×10¹⁶ |
| 600 | 3×10¹⁸ | −0.199 | +532 | +535 | +525 | +528 | +449 | 4.31×10¹⁶ |
| 600 | 10¹⁹ | −0.137 | +429 | +432 | +422 | +425 | +345 | 1.43×10¹⁷ |
| 600 | 3×10¹⁹ | −0.078 | +337 | +340 | +329 | +332 | +252 | 4.19×10¹⁷ |
| 600 | 10²⁰ | −0.011 | +239 | +244 | +232 | +235 | +153 | 1.30×10¹⁸ |
| 600 | 3×10²⁰ | +0.057 | +158 | +165 | +150 | +154 | +68 | 3.27×10¹⁸ |
| 600 | 10²¹ | +0.146 | +78 | +93 | +66 | +74 | −11 | 7.06×10¹⁸ |
| 900 | 10¹⁷ | −0.637 | +886 | +899 | +875 | +882 | +800 | 8.83×10¹⁴ |
| 900 | 3×10¹⁷ | −0.552 | +792 | +805 | +781 | +788 | +711 | 2.65×10¹⁵ |
| 900 | 10¹⁸ | −0.459 | +688 | +701 | +677 | +684 | +608 | 8.82×10¹⁵ |
| 900 | 3×10¹⁸ | −0.373 | +594 | +607 | +582 | +590 | +513 | 2.64×10¹⁶ |
| 900 | 10¹⁹ | −0.280 | +490 | +503 | +479 | +486 | +409 | 8.77×10¹⁶ |
| 900 | 3×10¹⁹ | −0.194 | +396 | +410 | +385 | +392 | +315 | 2.60×10¹⁷ |
| 900 | 10²⁰ | −0.098 | +295 | +309 | +283 | +291 | +213 | 8.31×10¹⁷ |
| 900 | 3×10²⁰ | −0.005 | +206 | +222 | +193 | +202 | +123 | 2.24×10¹⁸ |
| 900 | 10²¹ | +0.110 | +116 | +139 | +99 | +114 | +34 | 5.51×10¹⁸ |

With four different tenths of the k-points left out of the fit, the mean S at 300 K and 10¹⁹ holes per cm³ is +313.5, +314.6, +314.2 and +312.5.

With electrons, BoltzTraP2's sums give the following, with S in μV/K:

| T (K) | Net doping per cm³ | Fermi level into the band (eV) | S xx | S yy | S zz | Mean S | Mean S in the second model | σ/τ (S/(m s)) |
| --- | --- | --- | --- | --- | --- | --- | --- | --- |
| 300 | 10¹⁷ | −0.095 | −531 | −531 | −531 | −531 | −475 | 9.41×10¹⁵ |
| 300 | 3×10¹⁷ | −0.066 | −437 | −437 | −436 | −437 | −381 | 2.82×10¹⁶ |
| 300 | 10¹⁸ | −0.034 | −335 | −335 | −334 | −334 | −280 | 9.37×10¹⁶ |
| 300 | 3×10¹⁸ | −0.001 | −244 | −245 | −244 | −244 | −193 | 2.79×10¹⁷ |
| 300 | 10¹⁹ | +0.044 | −153 | −154 | −153 | −153 | −108 | 9.02×10¹⁷ |
| 300 | 3×10¹⁹ | +0.108 | −88 | −89 | −87 | −88 | −50 | 2.51×10¹⁸ |
| 300 | 10²⁰ | +0.228 | −43 | −45 | −42 | −43 | −12 | 6.92×10¹⁸ |
| 300 | 3×10²⁰ | +0.397 | −17 | −19 | −15 | −17 | +20 | 1.37×10¹⁹ |
| 600 | 10¹⁷ | −0.249 | −625 | −627 | −624 | −625 | −565 | 8.36×10¹⁵ |
| 600 | 3×10¹⁷ | −0.192 | −530 | −532 | −529 | −530 | −471 | 2.51×10¹⁶ |
| 600 | 10¹⁸ | −0.129 | −427 | −429 | −426 | −427 | −368 | 8.34×10¹⁶ |
| 600 | 3×10¹⁸ | −0.069 | −334 | −336 | −333 | −334 | −275 | 2.49×10¹⁷ |
| 600 | 10¹⁹ | +0.002 | −235 | −238 | −234 | −235 | −178 | 8.10×10¹⁷ |
| 600 | 3×10¹⁹ | +0.083 | −154 | −156 | −152 | −154 | −99 | 2.29×10¹⁸ |
| 600 | 10²⁰ | +0.209 | −83 | −86 | −81 | −83 | −30 | 6.35×10¹⁸ |
| 600 | 3×10²⁰ | +0.365 | −35 | −39 | −34 | −36 | +25 | 1.22×10¹⁹ |
| 900 | 10¹⁷ | −0.432 | −683 | −686 | −681 | −683 | −620 | 6.94×10¹⁵ |
| 900 | 3×10¹⁷ | −0.346 | −588 | −592 | −586 | −588 | −525 | 2.08×10¹⁶ |
| 900 | 10¹⁸ | −0.252 | −485 | −488 | −483 | −485 | −422 | 6.92×10¹⁶ |
| 900 | 3×10¹⁸ | −0.166 | −391 | −394 | −389 | −391 | −328 | 2.06×10¹⁷ |
| 900 | 10¹⁹ | −0.066 | −290 | −294 | −288 | −290 | −227 | 6.73×10¹⁷ |
| 900 | 3×10¹⁹ | +0.034 | −203 | −207 | −201 | −203 | −141 | 1.90×10¹⁸ |
| 900 | 10²⁰ | +0.169 | −119 | −124 | −117 | −119 | −57 | 5.23×10¹⁸ |
| 900 | 3×10²⁰ | +0.317 | −58 | −66 | −56 | −60 | +9 | 1.01×10¹⁹ |
| 900 | 10²¹ | +0.484 | +1 | −21 | +3 | −7 | +87 | 1.33×10¹⁹ |

With four different tenths of the k-points left out of the fit, the mean S at 300 K and 10¹⁹ electrons per cm³ is −153.4, −153.4, −153.4 and −153.5.

### Limits

The error bar on a Seebeck coefficient from the bands alone is its largest change when a tenth of the k-points is left out of the fit. That covers the sampling alone, and not the functional or the model. Spin–orbit coupling is left out of F3-1, though heavy elements make up much of a band edge in the run that relaxed the cell, so that side's mass is uncertain. No power factor is given. It would need the static permittivity and the elastic constants of this cell from DFT. The bands are taken as rigid, and as they are at 0 K. Whether the crystal can be doped so far, or survives these temperatures, isn't decided here.
